# Simulated properties of K2CrPdO5, polymorph S1

The nominal charges in K2CrPdO5 are K +1, Cr +6, Pd +2 and O -2. A structure search gave the polymorphs and their orderings their names. “The learned potential” is the interatomic potential of that search. Our DFT code, like VASP, is a plane-wave DFT code. These logs supplement a report on the compound, whose other calculations supply the inputs that aren't derived here.

S1, an ordered state, as relaxed in r²SCAN+rVV10 with no U, in fractional coordinates:
P21; a 8.398, b 5.570, c 13.113, α 90.0, β 100.3, γ 90.0
K 2a 0.858 0.328 0.491
K 2a 0.632 0.784 0.648
K 2a 0.790 0.331 0.190
K 2a 0.173 0.289 0.058
Cr 2a 0.082 0.764 0.226
Cr 2a 0.363 0.346 0.604
Pd 2a 0.500 0.003 0.006
Pd 2a 0.461 0.711 0.177
O 2a 0.003 0.159 0.681
O 2a 0.276 0.674 0.251
O 2a 0.004 0.144 0.884
O 2a 0.615 0.620 0.309
O 2a 0.664 0.100 0.339
O 2a 0.206 0.299 0.511
O 2a 0.475 0.867 0.447
O 2a 0.366 0.244 0.909
O 2a 0.335 0.751 0.031
O 2a 0.075 0.058 0.221
K has 5 to 7 O at 2.59–3.05 Å; Cr has 4 O at 1.63–1.68 Å; Pd has 4 O at 1.99–2.07 Å.
By those neighbours, the K polyhedra share corners and edges with one another and form a three-dimensional network; no two Cr share an anion; the Pd polyhedra share edges with one another and form chains. All the bonds between cations and anions together form a three-dimensional network.

A calculation below may use another cell or other axes, or relax the structure again.

## Magnetism of K2CrPdO5, polymorph S1

These runs look for the magnetic ground state. They fix a Hubbard U, try several fillings of the open shells, and go on to compare spin orders where there are any to compare.

Starting structure, polymorph S1, as r²SCAN+rVV10 relaxed it
atoms  volume (Å³ an atom)
36     16.761

Our DFT code, linear response in r²SCAN+U, polymorph S1, in a first state, with U in = Pd 4.0 eV, cell repeated 2×1×1
Crystal: 72 atoms, lattice volume = 1206.784 Å³
Pd (atom 32 and its equivalents): n₀ = 8.8394, χ₀ = -0.1581 eV⁻¹, χ = -0.0957 eV⁻¹, U = 4.132 eV
Pd (atom 34 and its equivalents): n₀ = 8.7726, χ₀ = -0.1574 eV⁻¹, χ = -0.0942 eV⁻¹, U = 4.266 eV

U by element, polymorph S1. The U used comes from the state before the last search, as the mean over that element's sites, and the last column is how far it moves when recalculated in that search's lowest state
element  U used (eV)  from             change (eV)
Pd       4.2          linear response  no usable value

Occupation-matrix control in r²SCAN+U, polymorph S1, Pd with 8 electrons: 12 of 12 starts converged, and the lowest 12 end within 1 meV an ion of each other
above lowest (eV an ion)  gap (eV)  moments (μB)
0.0000                    1.75      Pd |m| 0.00 to 0.00

Our DFT code, U-ramping in r²SCAN+U, polymorph S1 (some columns)
ramp step   1: up U = 0.0000 eV  F+E_penalty+E_count = -65194.54173696 eV  (n_scf = 23, accepted)
ramp step   2: up U = 0.2500 eV  F+E_penalty+E_count = -65194.18719583 eV  (n_scf = 12, accepted)
ramp step   3: up U = 0.5000 eV  F+E_penalty+E_count = -65193.83547963 eV  (n_scf = 12, accepted)
ramp step   4: up U = 1.0000 eV  F+E_penalty+E_count = -65193.14012005 eV  (n_scf = 13, accepted)
ramp step   5: up U = 1.5000 eV  F+E_penalty+E_count = -65192.45489279 eV  (n_scf = 13, accepted)
ramp step   6: up U = 2.2500 eV  F+E_penalty+E_count = -65191.44452245 eV  (n_scf = 13, accepted)
ramp step   7: up U = 3.0000 eV  F+E_penalty+E_count = -65190.45323102 eV  (n_scf = 13, accepted)
ramp step   8: up U = 3.7500 eV  F+E_penalty+E_count = -65189.47913368 eV  (n_scf = 13, accepted)
ramp step   9: up U = 4.2000 eV  F+E_penalty+E_count = -65188.90223177 eV  (n_scf = 12, accepted)

The routes to the ground state at that U, polymorph S1. Each is named for its start, which the run is free to leave. The fillings tried have the nominal charge's count of electrons, or one within an electron of it. Where none of them beat the state that the search began with, an element's lowest filling is that state's
route                          E (eV)        gap (eV)  moments (μB)
lowest of all                  -65188.90223  1.746     Pd -0.00,-0.00,-0.00,-0.00
each element's lowest filling  -65188.90223  1.746     Pd +0.00,+0.00,+0.00,+0.00
Our code's search              -65188.90223  1.746     Pd +0.00,+0.00,+0.00,+0.00
U-ramping                      -65188.90223  1.746     Pd -0.00,-0.00,-0.00,-0.00

### Limits

An order is the lowest only among the collinear ones that were tried, and on the one state of the open shells that they started from. Any temperature is for classical spins with fitted couplings. For an open f shell that isn't half filled, those leave out the shell's large anisotropy, and the temperature is no prediction.

## Charges and bonding of K2CrPdO5 in polymorph S1

It is one ordered structure, in space group P21.

Bader's analysis divides space at the surfaces across which the electron density has no gradient, so that each nucleus has a basin. The basins were found in the density of all electrons, rebuilt from the projector-augmented waves, with the weights of Yu and Trinkle in critic2. The smooth valence density was then added up in them, since a grid can't resolve the cusps at the nuclei.

The cell has 36 atoms, and these vectors in Å, which fix the axes x, y and z and all fractional coordinates: a₁ = (0.0000, -5.5696, 0.0000); a₂ = (-8.3975, 0.0000, -0.0439); a₃ = (2.4153, 0.0000, -12.8885). The density is that of r²SCAN+rVV10 in VASP at 600 eV, on a 3×2×2 mesh of k-points, and is tabulated on a grid of 80×120×192 points.

```
       N       E                     dE             d eps       ncg     rms          rms(c)
DAV:   1    -0.395287935206E+03   -0.39529E+03   -0.10075E+01  5616   0.410E+01    0.159E+01
DAV:   2    -0.403690446970E+03   -0.84025E+01   -0.37772E+01  5408   0.116E+02    0.247E+01
DAV:   3    -0.393487002483E+03    0.10203E+02   -0.65978E+00  5672   0.522E+01    0.680E+00
DAV:   4    -0.393212810574E+03    0.27419E+00   -0.10741E+00  5968   0.111E+01    0.398E+00
DAV:   5    -0.393078756472E+03    0.13405E+00   -0.21149E-01  6088   0.611E+00    0.260E+00
DAV:   6    -0.393012118993E+03    0.66637E-01   -0.13451E-01  5960   0.539E+00    0.120E+00
DAV:   7    -0.393007072011E+03    0.50470E-02   -0.51273E-02  6112   0.272E+00    0.715E-01
DAV:   8    -0.393008161789E+03   -0.10898E-02   -0.11655E-02  6016   0.101E+00    0.375E-01
DAV:   9    -0.393008080346E+03    0.81444E-04   -0.17475E-03  5696   0.437E-01    0.142E-01
DAV:  10    -0.393008017880E+03    0.62466E-04   -0.75850E-04  5160   0.265E-01    0.948E-02
DAV:  11    -0.393008034055E+03   -0.16174E-04   -0.21790E-04  4872   0.103E-01    0.371E-02
DAV:  12    -0.393008029968E+03    0.40865E-05   -0.13146E-05  2480   0.575E-02
   1 F= -.39300803E+03 E0= -.39300803E+03  d E =-.451581E-41
```

This is critic2's table, with the atoms in order of atomic number. Volumes are in bohr³, each of 0.14818 Å³. The last column has the valence electrons in each basin, and the columns cp, ncp and mult, which label the sites, aren't used. Nor are Pop and Lap, the sums of the whole density and its Laplacian, which the cusps spoil.

```
* Integrated atomic properties
# Integrable properties 1 to 4
# Id   cp   ncp   Name  Z   mult     Volume            Pop             Lap          electrons
  1    1    1      O    8   --   1.30063796E+02  8.86725989E+00 -3.02099352E-01  6.89974431E+00
  2    2    1      O    8   --   1.30063796E+02  8.86725989E+00 -3.02099352E-01  6.89974431E+00
  3    3    2      O    8   --   9.81948586E+01  9.04905193E+00  9.89771693E-02  6.96111232E+00
  4    4    3      O    8   --   1.18494851E+02  8.87837154E+00 -3.26896112E-02  6.93719557E+00
  5    5    3      O    8   --   1.18494851E+02  8.87837154E+00 -3.26896112E-02  6.93719557E+00
  6    6    2      O    8   --   9.81948586E+01  9.04905193E+00  9.89771693E-02  6.96111232E+00
  7    7    4      O    8   --   9.74365882E+01  8.88908205E+00 -2.85376925E-02  6.93371612E+00
  8    8    4      O    8   --   9.74365882E+01  8.88908205E+00 -2.85376925E-02  6.93371612E+00
  9    9    5      O    8   --   1.18453520E+02  8.94942694E+00  1.04030021E-01  6.92571292E+00
  10   10   5      O    8   --   1.18453520E+02  8.94942694E+00  1.04030021E-01  6.92571292E+00
  11   11   6      O    8   --   1.21812259E+02  9.02065781E+00  1.60174813E-01  6.96703725E+00
  12   12   7      O    8   --   1.13784309E+02  8.90708365E+00 -2.87530706E-01  6.89683668E+00
  13   13   7      O    8   --   1.13784309E+02  8.90708365E+00 -2.87530707E-01  6.89683668E+00
  14   14   6      O    8   --   1.21812259E+02  9.02065781E+00  1.60174813E-01  6.96703725E+00
  15   15   8      O    8   --   9.09268055E+01  8.85382847E+00  6.03209458E-01  6.89429594E+00
  16   16   9      O    8   --   9.96423933E+01  8.98484905E+00  1.42811432E-01  6.91432934E+00
  17   17   9      O    8   --   9.96423933E+01  8.98484905E+00  1.42811432E-01  6.91432934E+00
  18   18   8      O    8   --   9.09268055E+01  8.85382847E+00  6.03209458E-01  6.89429594E+00
  19   19   10     O    8   --   1.42406602E+02  8.94108356E+00  3.65127101E-01  6.96597969E+00
  20   20   10     O    8   --   1.42406602E+02  8.94108356E+00  3.65127101E-01  6.96597969E+00
  21   21   11     K    19  --   1.42164285E+02  1.80259589E+01  5.16037920E-01  8.11403173E+00
  22   22   11     K    19  --   1.42164285E+02  1.80259589E+01  5.16037920E-01  8.11403173E+00
  23   23   12     K    19  --   1.31406658E+02  1.75827606E+01 -2.61629255E-01  8.13002040E+00
  24   24   13     K    19  --   1.35154524E+02  1.73923251E+01 -2.67803145E-02  8.12419546E+00
  25   25   12     K    19  --   1.31406658E+02  1.75827606E+01 -2.61629255E-01  8.13002040E+00
  26   26   13     K    19  --   1.35154524E+02  1.73923251E+01 -2.67803144E-02  8.12419546E+00
  27   27   14     K    19  --   1.38893062E+02  1.92058460E+01 -8.12583226E-01  8.13549373E+00
  28   28   14     K    19  --   1.38893062E+02  1.92058460E+01 -8.12583226E-01  8.13549373E+00
  29   29   15     Cr   24  --   5.18601315E+01  2.14918353E+01 -2.87045666E-01  1.18759886E+01
  30   30   15     Cr   24  --   5.18601315E+01  2.14918353E+01 -2.87045666E-01  1.18759886E+01
  31   31   16     Cr   24  --   4.95000498E+01  2.10727262E+01  5.74656152E-02  1.18866577E+01
  32   32   16     Cr   24  --   4.95000498E+01  2.10727262E+01  5.74656152E-02  1.18866577E+01
  33   33   17     Pd   46  --   1.24544490E+02  5.04715378E+01 -7.02965717E-02  1.72888535E+01
  34   34   17     Pd   46  --   1.24544490E+02  5.04715378E+01 -7.02965716E-02  1.72888535E+01
  35   35   18     Pd   46  --   1.31206160E+02  4.53537509E+01  6.13588665E-02  1.71487997E+01
  36   36   18     Pd   46  --   1.31206160E+02  4.53537509E+01  6.13588664E-02  1.71487997E+01
------------------------------------------------------------------------------------------------
  Sum                            4.07189068E+03  5.99874871E+02 -8.44499679E-11  3.20000002E+02
```

critic2 took 5.7 s, reading the grids included, with 16 threads (AMD EPYC).

The basins hold 320.000 of the cell's 320 valence electrons, and fill 603.39 of its 603.39 Å³. An atom's charge is the valence count that the calculation gives it, less the electrons N in its basin. Its radius is that of a sphere of the basin's volume.

| Site | Atoms | Fractional position | Valence | N | Charge (e) | Volume (Å³) | Radius (Å) |
| --- | --- | --- | --- | --- | --- | --- | --- |
| K1 | 2 | 0.172 0.142 0.509 | 9 | 8.114 | +0.886 | 21.07 | 1.71 |
| K2 | 2 | 0.716 0.368 0.352 | 9 | 8.130 | +0.870 | 19.47 | 1.67 |
| K3 | 2 | 0.169 0.210 0.810 | 9 | 8.124 | +0.876 | 20.03 | 1.68 |
| K4 | 2 | 0.211 0.827 0.943 | 9 | 8.136 | +0.864 | 20.58 | 1.70 |
| Cr1 | 2 | 0.736 0.918 0.774 | 14 | 11.876 | +2.124 | 7.68 | 1.22 |
| Cr2 | 2 | 0.154 0.637 0.396 | 14 | 11.887 | +2.113 | 7.34 | 1.21 |
| Pd1 | 2 | 0.497 0.500 0.994 | 18 | 17.289 | +0.711 | 18.46 | 1.64 |
| Pd2 | 2 | 0.789 0.539 0.823 | 18 | 17.149 | +0.851 | 19.44 | 1.67 |
| O1 | 2 | 0.341 0.997 0.319 | 6 | 6.900 | -0.900 | 19.27 | 1.66 |
| O2 | 2 | 0.826 0.724 0.749 | 6 | 6.961 | -0.961 | 14.55 | 1.51 |
| O3 | 2 | 0.356 0.996 0.116 | 6 | 6.937 | -0.937 | 17.56 | 1.61 |
| O4 | 2 | 0.880 0.385 0.691 | 6 | 6.934 | -0.934 | 14.44 | 1.51 |
| O5 | 2 | 0.400 0.336 0.661 | 6 | 6.926 | -0.926 | 17.55 | 1.61 |
| O6 | 2 | 0.201 0.794 0.489 | 6 | 6.967 | -0.967 | 18.05 | 1.63 |
| O7 | 2 | 0.633 0.525 0.553 | 6 | 6.897 | -0.897 | 16.86 | 1.59 |
| O8 | 2 | 0.256 0.634 0.091 | 6 | 6.894 | -0.894 | 13.47 | 1.48 |
| O9 | 2 | 0.749 0.665 0.969 | 6 | 6.914 | -0.914 | 14.77 | 1.52 |
| O10 | 2 | 0.442 0.925 0.779 | 6 | 6.966 | -0.966 | 21.10 | 1.71 |

For an error bar the charges were found again in r²SCAN with lighter settings: 500 eV, a 3×2×1 mesh, a grid of 72×100×160 points and no rVV10.

```
* Integrated atomic properties
# Integrable properties 1 to 4
# Id   cp   ncp   Name  Z   mult     Volume            Pop             Lap          electrons
  1    1    1      O    8   --   1.29314105E+02  8.86081199E+00 -7.56578345E-01  6.89439878E+00
  2    2    1      O    8   --   1.29314105E+02  8.86081199E+00 -7.56578345E-01  6.89439878E+00
  3    3    2      O    8   --   9.75646813E+01  8.87209667E+00  7.54974944E-01  6.95497986E+00
  4    4    3      O    8   --   1.17931488E+02  8.83366679E+00 -5.07786536E-01  6.93164077E+00
  5    5    3      O    8   --   1.17931488E+02  8.83366679E+00 -5.07786536E-01  6.93164077E+00
  6    6    2      O    8   --   9.75646813E+01  8.87209667E+00  7.54974944E-01  6.95497986E+00
  7    7    4      O    8   --   9.73362178E+01  8.81959974E+00  2.12236776E-01  6.92890942E+00
  8    8    4      O    8   --   9.73362178E+01  8.81959974E+00  2.12236776E-01  6.92890942E+00
  9    9    5      O    8   --   1.18491284E+02  8.89973891E+00  2.76570477E-02  6.92149481E+00
  10   10   5      O    8   --   1.18491284E+02  8.89973891E+00  2.76570479E-02  6.92149481E+00
  11   11   6      O    8   --   1.21814135E+02  8.89607650E+00 -3.17057915E-01  6.96252911E+00
  12   12   7      O    8   --   1.13849908E+02  8.78052584E+00 -9.32000325E-02  6.89265231E+00
  13   13   7      O    8   --   1.13849908E+02  8.78052584E+00 -9.32000326E-02  6.89265231E+00
  14   14   6      O    8   --   1.21814135E+02  8.89607650E+00 -3.17057915E-01  6.96252911E+00
  15   15   8      O    8   --   9.06160668E+01  8.78762814E+00  1.76455507E-01  6.89407995E+00
  16   16   9      O    8   --   9.95711045E+01  8.90796856E+00 -2.39812865E-01  6.91531399E+00
  17   17   9      O    8   --   9.95711045E+01  8.90796856E+00 -2.39812865E-01  6.91531399E+00
  18   18   8      O    8   --   9.06160668E+01  8.78762814E+00  1.76455507E-01  6.89407995E+00
  19   19   10     O    8   --   1.42769866E+02  8.88218687E+00  7.66725854E-01  6.96203410E+00
  20   20   10     O    8   --   1.42769866E+02  8.88218687E+00  7.66725854E-01  6.96203410E+00
  21   21   11     K    19  --   1.42490898E+02  1.74176836E+01  1.23131149E+00  8.11327641E+00
  22   22   11     K    19  --   1.42490898E+02  1.74176836E+01  1.23131149E+00  8.11327641E+00
  23   23   12     K    19  --   1.31627731E+02  1.75592408E+01 -2.43626695E-01  8.12986973E+00
  24   24   13     K    19  --   1.35179830E+02  1.77614800E+01 -1.14769010E-01  8.12313478E+00
  25   25   12     K    19  --   1.31627731E+02  1.75592408E+01 -2.43626695E-01  8.12986973E+00
  26   26   13     K    19  --   1.35179830E+02  1.77614800E+01 -1.14769010E-01  8.12313478E+00
  27   27   14     K    19  --   1.39103536E+02  1.82209351E+01  5.68787349E-01  8.13476019E+00
  28   28   14     K    19  --   1.39103536E+02  1.82209351E+01  5.68787349E-01  8.13476019E+00
  29   29   15     Cr   24  --   5.23786629E+01  2.62004171E+01 -1.74984633E-02  1.18960653E+01
  30   30   15     Cr   24  --   5.23786629E+01  2.62004171E+01 -1.74984633E-02  1.18960653E+01
  31   31   16     Cr   24  --   4.98676164E+01  2.12114811E+01  1.73559110E-01  1.19067977E+01
  32   32   16     Cr   24  --   4.98676164E+01  2.12114811E+01  1.73559110E-01  1.19067977E+01
  33   33   17     Pd   46  --   1.25487398E+02  5.32123139E+01  5.36982163E-01  1.72925147E+01
  34   34   17     Pd   46  --   1.25487398E+02  5.32123139E+01  5.36982163E-01  1.72925147E+01
  35   35   18     Pd   46  --   1.30550813E+02  4.44038006E+01 -2.15836038E+00  1.71455479E+01
  36   36   18     Pd   46  --   1.30550813E+02  4.44038006E+01 -2.15836038E+00  1.71455479E+01
------------------------------------------------------------------------------------------------
  Sum                            4.07189068E+03  6.09055304E+02 -9.22772969E-12  3.20000000E+02
```

critic2 took 4.4 s, reading the grids included, with 16 threads (AMD EPYC).

Then they were found with those settings in the hybrid HSE06.

```
       N       E                     dE             d eps       ncg     rms          rms(c)
DAV:   1    -0.291993785534E+03   -0.29199E+03   -0.45991E+00  2444   0.243E+01    0.641E+00
DAV:   2    -0.291762661805E+03    0.23112E+00   -0.10199E+00  2872   0.147E+01    0.372E+00
DAV:   3    -0.291837085437E+03   -0.74424E-01   -0.19308E-01  2948   0.369E+00    0.344E+00
DAV:   4    -0.291803736233E+03    0.33349E-01   -0.68592E-02  2304   0.414E+00    0.246E+00
DAV:   5    -0.291806879147E+03   -0.31429E-02   -0.27573E-02  2536   0.146E+00    0.180E+00
DAV:   6    -0.291803837195E+03    0.30420E-02   -0.44339E-03  1532   0.131E+00    0.132E+00
DAV:   7    -0.291802948870E+03    0.88832E-03   -0.26825E-03  1248   0.645E-01    0.981E-01
DAV:   8    -0.291802380965E+03    0.56790E-03   -0.19237E-03  1112   0.500E-01    0.722E-01
DAV:   9    -0.291802071618E+03    0.30935E-03   -0.86227E-04   932   0.452E-01    0.538E-01
DAV:  10    -0.291801938722E+03    0.13290E-03   -0.10048E-03   896   0.292E-01    0.392E-01
DAV:  11    -0.291801875787E+03    0.62935E-04   -0.65904E-04   836   0.352E-01    0.292E-01
DAV:  12    -0.291801854098E+03    0.21688E-04   -0.58524E-04   800   0.255E-01    0.215E-01
DAV:  13    -0.291801857154E+03   -0.30559E-05   -0.50354E-04   800   0.290E-01    0.159E-01
DAV:  14    -0.291801871271E+03   -0.14117E-04   -0.44917E-04   800   0.233E-01
   1 F= -.29180187E+03 E0= -.29180187E+03  d E =-.408324E-13
```

```
* Integrated atomic properties
# Integrable properties 1 to 4
# Id   cp   ncp   Name  Z   mult     Volume            Pop             Lap          electrons
  1    1    1      O    8   --   1.29179566E+02  8.86821016E+00 -7.74625685E-01  6.90215138E+00
  2    2    1      O    8   --   1.29179574E+02  8.86821036E+00 -7.74627801E-01  6.90215127E+00
  3    3    2      O    8   --   9.77276268E+01  8.89167256E+00  8.71840046E-01  6.97432356E+00
  4    4    3      O    8   --   1.17521845E+02  8.83848191E+00 -3.96387948E-01  6.93612161E+00
  5    5    3      O    8   --   1.17521845E+02  8.83848194E+00 -3.96391972E-01  6.93612149E+00
  6    6    2      O    8   --   9.77276304E+01  8.89167259E+00  8.71840057E-01  6.97432365E+00
  7    7    4      O    8   --   9.75231668E+01  8.83771585E+00  1.42389587E-01  6.94716336E+00
  8    8    4      O    8   --   9.75231631E+01  8.83771572E+00  1.42387710E-01  6.94716327E+00
  9    9    5      O    8   --   1.18685767E+02  8.90890156E+00  4.86027048E-02  6.93114416E+00
  10   10   5      O    8   --   1.18685766E+02  8.90890142E+00  4.86018916E-02  6.93114419E+00
  11   11   6      O    8   --   1.21711814E+02  8.90737714E+00 -3.05608049E-01  6.97421438E+00
  12   12   7      O    8   --   1.13801122E+02  8.78848262E+00 -7.49386656E-02  6.90104218E+00
  13   13   7      O    8   --   1.13801130E+02  8.78848263E+00 -7.49391496E-02  6.90104236E+00
  14   14   6      O    8   --   1.21711800E+02  8.90737703E+00 -3.05607617E-01  6.97421419E+00
  15   15   8      O    8   --   9.13243697E+01  8.82353257E+00 -5.38402473E-02  6.92878684E+00
  16   16   9      O    8   --   1.00363882E+02  8.94285289E+00 -4.15577839E-01  6.94892794E+00
  17   17   9      O    8   --   1.00363884E+02  8.94285294E+00 -4.15581144E-01  6.94892792E+00
  18   18   8      O    8   --   9.13243726E+01  8.82353257E+00 -5.38367992E-02  6.92878673E+00
  19   19   10     O    8   --   1.42664474E+02  8.89016714E+00  7.55936463E-01  6.97008313E+00
  20   20   10     O    8   --   1.42664464E+02  8.89016695E+00  7.55934103E-01  6.97008318E+00
  21   21   11     K    19  --   1.42758051E+02  1.74145122E+01  1.21415851E+00  8.11153559E+00
  22   22   11     K    19  --   1.42758032E+02  1.74145109E+01  1.21415920E+00  8.11153549E+00
  23   23   12     K    19  --   1.31863389E+02  1.75551894E+01 -2.32974068E-01  8.12691173E+00
  24   24   13     K    19  --   1.35378330E+02  1.77575625E+01 -1.40644587E-01  8.11930097E+00
  25   25   12     K    19  --   1.31863393E+02  1.75551871E+01 -2.32974602E-01  8.12691175E+00
  26   26   13     K    19  --   1.35378371E+02  1.77575632E+01 -1.40641559E-01  8.11930148E+00
  27   27   14     K    19  --   1.39502009E+02  1.82162416E+01  6.81309954E-01  8.12971163E+00
  28   28   14     K    19  --   1.39502007E+02  1.82162350E+01  6.81314079E-01  8.12971179E+00
  29   29   15     Cr   24  --   5.23543043E+01  2.61565200E+01 -6.21059711E-02  1.18506406E+01
  30   30   15     Cr   24  --   5.23543048E+01  2.61565198E+01 -6.21064631E-02  1.18506406E+01
  31   31   16     Cr   24  --   4.98439846E+01  2.11673293E+01  1.79087407E-01  1.18626253E+01
  32   32   16     Cr   24  --   4.98439826E+01  2.11673293E+01  1.79087449E-01  1.18626252E+01
  33   33   17     Pd   46  --   1.24390253E+02  5.31799048E+01  6.16960277E-01  1.72594357E+01
  34   34   17     Pd   46  --   1.24390252E+02  5.31799058E+01  6.16960163E-01  1.72594359E+01
  35   35   18     Pd   46  --   1.29351375E+02  4.43843326E+01 -2.05358157E+00  1.71258797E+01
  36   36   18     Pd   46  --   1.29351383E+02  4.43843313E+01 -2.05357787E+00  1.71258797E+01
------------------------------------------------------------------------------------------------
  Sum                            4.07189068E+03  6.09057963E+02 -1.84479099E-11  3.20000000E+02
```

The error bar is the root of the sum of the squares of the two changes in each element's mean. It covers the settings and the choice between these two functionals, and not the choice of how to divide space.

| Element | First run (e) | Lighter settings (e) | HSE06 (e) | ± |
| --- | --- | --- | --- | --- |
| K | +0.874 | +0.875 | +0.878 | 0.003 |
| Cr | +2.119 | +2.099 | +2.143 | 0.049 |
| Pd | +0.781 | +0.781 | +0.807 | 0.026 |
| O | -0.930 | -0.926 | -0.941 | 0.016 |

Hirshfeld's rule divides space otherwise. It shares the density at each point among the atoms in proportion to their free, neutral densities, and usually gives smaller charges. Here it was applied to the smooth valence density of the first run.

```
* Integrated atomic properties
# Integrable properties 1 to 4
# Id   cp   ncp   Name  Z   mult     Volume            Pop             Lap          electrons
  1    1    1      O    8   --   7.80664347E+01  8.28191347E+00 -1.50002718E+00  6.31775906E+00
  2    2    1      O    8   --   7.80664347E+01  8.28191347E+00 -1.50002718E+00  6.31775906E+00
  3    3    2      O    8   --   6.41482934E+01  8.42757304E+00 -1.55620533E+00  6.34204423E+00
  4    4    3      O    8   --   7.41762459E+01  8.29392895E+00 -1.48456462E+00  6.35600179E+00
  5    5    3      O    8   --   7.41762459E+01  8.29392895E+00 -1.48456462E+00  6.35600179E+00
  6    6    2      O    8   --   6.41482934E+01  8.42757304E+00 -1.55620533E+00  6.34204423E+00
  7    7    4      O    8   --   6.59509589E+01  8.28146899E+00 -1.52508368E+00  6.32862258E+00
  8    8    4      O    8   --   6.59509589E+01  8.28146899E+00 -1.52508368E+00  6.32862258E+00
  9    9    5      O    8   --   7.46232671E+01  8.37114336E+00 -1.46659176E+00  6.35070377E+00
  10   10   5      O    8   --   7.46232671E+01  8.37114336E+00 -1.46659176E+00  6.35070377E+00
  11   11   6      O    8   --   7.46957936E+01  8.40549811E+00 -1.59389502E+00  6.35509619E+00
  12   12   7      O    8   --   7.35089506E+01  8.32280966E+00 -1.51236987E+00  6.31593200E+00
  13   13   7      O    8   --   7.35089506E+01  8.32280966E+00 -1.51236987E+00  6.31593200E+00
  14   14   6      O    8   --   7.46957936E+01  8.40549811E+00 -1.59389502E+00  6.35509619E+00
  15   15   8      O    8   --   6.41664797E+01  8.30641156E+00 -1.38425845E+00  6.34609486E+00
  16   16   9      O    8   --   6.65960326E+01  8.42015905E+00 -1.44537844E+00  6.34900718E+00
  17   17   9      O    8   --   6.65960326E+01  8.42015905E+00 -1.44537844E+00  6.34900718E+00
  18   18   8      O    8   --   6.41664797E+01  8.30641156E+00 -1.38425845E+00  6.34609486E+00
  19   19   10     O    8   --   7.96814491E+01  8.32544034E+00 -1.55648300E+00  6.35357130E+00
  20   20   10     O    8   --   7.96814491E+01  8.32544034E+00 -1.55648300E+00  6.35357130E+00
  21   21   11     K    19  --   2.02096997E+02  1.85585912E+01  1.82524839E+00  8.64626665E+00
  22   22   11     K    19  --   2.02096997E+02  1.85585912E+01  1.82524839E+00  8.64626665E+00
  23   23   12     K    19  --   1.90892414E+02  1.81736842E+01  1.99974092E+00  8.72022078E+00
  24   24   13     K    19  --   2.03562232E+02  1.80044027E+01  2.09946245E+00  8.73436144E+00
  25   25   12     K    19  --   1.90892414E+02  1.81736842E+01  1.99974092E+00  8.72022078E+00
  26   26   13     K    19  --   2.03562232E+02  1.80044027E+01  2.09946245E+00  8.73436144E+00
  27   27   14     K    19  --   2.03451920E+02  1.98067393E+01  2.02669628E+00  8.73429563E+00
  28   28   14     K    19  --   2.03451920E+02  1.98067393E+01  2.02669628E+00  8.73429563E+00
  29   29   15     Cr   24  --   1.42231506E+02  2.29234878E+01  2.92388938E+00  1.32952807E+01
  30   30   15     Cr   24  --   1.42231506E+02  2.29234878E+01  2.92388938E+00  1.32952807E+01
  31   31   16     Cr   24  --   1.28546617E+02  2.25184172E+01  3.04014300E+00  1.33195034E+01
  32   32   16     Cr   24  --   1.28546617E+02  2.25184172E+01  3.04014300E+00  1.33195034E+01
  33   33   17     Pd   46  --   1.22484817E+02  5.08081028E+01  5.63148040E-01  1.76286409E+01
  34   34   17     Pd   46  --   1.22484817E+02  5.08081028E+01  5.63148040E-01  1.76286409E+01
  35   35   18     Pd   46  --   1.27064933E+02  4.57076640E+01  5.46528869E-01  1.75065986E+01
  36   36   18     Pd   46  --   1.27064933E+02  4.57076640E+01  5.46528869E-01  1.75065986E+01
------------------------------------------------------------------------------------------------
  Sum                            4.07189068E+03  5.99874871E+02 -2.72988299E-10  3.20000002E+02
```

critic2 took 20.8 s, reading the grids included, with 16 threads (AMD EPYC).

| Element | Valence | Mean N | Hirshfeld charge (e) | Bader charge (e) |
| --- | --- | --- | --- | --- |
| K | 9 | 8.709 | +0.291 | +0.874 |
| Cr | 14 | 13.307 | +0.693 | +2.119 |
| Pd | 18 | 17.568 | +0.432 | +0.781 |
| O | 6 | 6.341 | -0.341 | -0.930 |

The nominal charges are oxidation states that were assumed with the composition, and not calculated, so they need not be this structure's. Against them the mean Bader charges are K +0.87 for +1 (87%), Cr +2.12 for +6 (35%), Pd +0.78 for +2 (39%) and O -0.93 for -2 (46%).

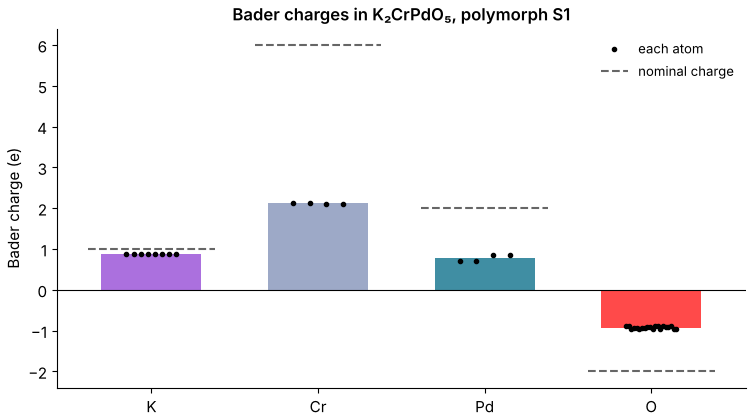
The Bader charge of each atom (dots) and each element's mean (bars), with the assumed nominal charges (dashed).

Neighbours are pairs with no third atom in the sphere that they span, and within 1.2 times either atom's nearest distance, with each distance scaled by the two covalent radii. A contact with under a fifth of the density of the densest one between the same elements is left out, as is one whose line dips twice. Along each pair's straight line the density of all electrons was interpolated, and its least value found. That lies close to the bond critical point of an unbent bond. It is low where closed shells touch, and higher where electrons are shared. Its place divides the distance into two radii.

| Pair | Distance (Å) | In the cell | Least density (e/Å³) | First radius (Å) | Second radius (Å) |
| --- | --- | --- | --- | --- | --- |
| Cr1–O1 | 1.625 | 2 | 1.701 | 0.84 | 0.78 |
| Cr2–O7 | 1.628 | 2 | 1.687 | 0.85 | 0.78 |
| Cr2–O5 | 1.629 | 2 | 1.685 | 0.85 | 0.78 |
| Cr1–O3 | 1.633 | 2 | 1.658 | 0.83 | 0.80 |
| Cr1–O10 | 1.642 | 2 | 1.624 | 0.84 | 0.80 |
| Cr2–O6 | 1.645 | 2 | 1.607 | 0.84 | 0.81 |
| Cr1–O2 | 1.679 | 2 | 1.444 | 0.86 | 0.82 |
| Cr2–O4 | 1.684 | 2 | 1.456 | 0.86 | 0.83 |
| Pd2–O2 | 1.989 | 2 | 0.739 | 1.03 | 0.95 |
| Pd2–O8 | 2.000 | 2 | 0.795 | 1.04 | 0.96 |
| Pd2–O9 | 2.025 | 2 | 0.751 | 1.05 | 0.97 |
| Pd1–O8 | 2.035 | 2 | 0.726 | 1.06 | 0.98 |
| Pd1–O9 | 2.038 | 2 | 0.720 | 1.06 | 0.98 |
| Pd2–O4 | 2.038 | 2 | 0.669 | 1.06 | 0.98 |
| Pd1–O8 | 2.042 | 2 | 0.718 | 1.06 | 0.98 |
| Pd1–O9 | 2.071 | 2 | 0.669 | 1.08 | 0.99 |
| Pd1–Pd2 | 2.732 | 2 | 0.280 | 1.37 | 1.37 |
| Pd1–Pd1 | 2.789 | 2 | 0.256 | 1.39 | 1.39 |
| Pd1–Pd2 | 2.837 | 2 | 0.241 | 1.42 | 1.42 |
| K2–O2 | 2.586 | 2 | 0.153 | 1.32 | 1.27 |
| K4–O3 | 2.586 | 2 | 0.148 | 1.32 | 1.27 |
| K1–O5 | 2.667 | 2 | 0.130 | 1.36 | 1.31 |
| K4–O3 | 2.669 | 2 | 0.125 | 1.36 | 1.31 |
| K1–O6 | 2.676 | 2 | 0.126 | 1.36 | 1.31 |
| K2–O6 | 2.694 | 2 | 0.122 | 1.37 | 1.32 |
| K3–O5 | 2.705 | 2 | 0.111 | 1.38 | 1.33 |
| K2–O7 | 2.712 | 2 | 0.118 | 1.38 | 1.33 |
| K2–O5 | 2.716 | 2 | 0.116 | 1.39 | 1.33 |
| K1–O1 | 2.734 | 2 | 0.109 | 1.39 | 1.34 |
| K4–O10 | 2.747 | 2 | 0.107 | 1.40 | 1.35 |
| K3–O3 | 2.757 | 2 | 0.105 | 1.41 | 1.35 |
| K4–O8 | 2.760 | 2 | 0.101 | 1.41 | 1.35 |
| K2–O7 | 2.772 | 2 | 0.101 | 1.41 | 1.36 |
| K3–O10 | 2.805 | 2 | 0.091 | 1.43 | 1.37 |
| K3–O4 | 2.828 | 2 | 0.084 | 1.44 | 1.39 |
| K3–O8 | 2.845 | 2 | 0.084 | 1.45 | 1.39 |
| K3–O1 | 2.857 | 2 | 0.083 | 1.46 | 1.40 |
| K1–O6 | 2.895 | 2 | 0.074 | 1.48 | 1.42 |
| K2–O4 | 2.917 | 2 | 0.072 | 1.49 | 1.43 |
| K3–O9 | 2.936 | 2 | 0.069 | 1.50 | 1.44 |
| K4–O9 | 2.965 | 2 | 0.067 | 1.51 | 1.45 |
| K2–O10 | 3.010 | 2 | 0.059 | 1.54 | 1.47 |
| K4–Pd1 | 3.234 | 2 | 0.075 | 1.52 | 1.71 |
| K3–Pd1 | 3.347 | 2 | 0.061 | 1.54 | 1.81 |
| K4–Pd1 | 3.350 | 2 | 0.063 | 1.54 | 1.81 |
| K3–Pd2 | 3.461 | 2 | 0.052 | 1.59 | 1.87 |
| K4–Pd2 | 3.533 | 2 | 0.046 | 1.63 | 1.91 |
| K1–K1 | 3.647 | 2 | 0.016 | 1.82 | 1.82 |
| K2–K4 | 3.911 | 2 | 0.012 | 1.96 | 1.96 |

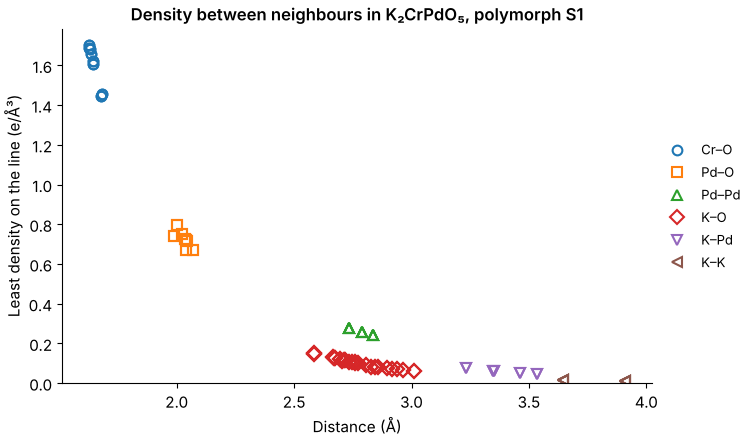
The least electron density on the straight line between each pair of neighbours, against their distance.

This is the density in e/Å³ along the densest contact of each pair of elements, against the share of the way from the first atom to the second.

| Share | Cr–O, 1.63 Å | Pd–O, 2.00 Å | Pd–Pd, 2.73 Å | K–O, 2.59 Å | K–Pd, 3.23 Å | K–K, 3.65 Å |
| --- | --- | --- | --- | --- | --- | --- |
| 0.15 | 25.6 | 31.1 | 15.5 | 5.22 | 3.95 | 3.39 |
| 0.20 | 15.7 | 13.9 | 8.74 | 3.66 | 2.37 | 1.67 |
| 0.25 | 11.4 | 9 | 3.99 | 2.37 | 1.14 | 0.683 |
| 0.30 | 7.32 | 5.09 | 1.77 | 1.33 | 0.5 | 0.261 |
| 0.35 | 4.46 | 2.72 | 0.848 | 0.701 | 0.22 | 0.0999 |
| 0.40 | 2.81 | 1.53 | 0.468 | 0.367 | 0.111 | 0.0408 |
| 0.45 | 2 | 0.994 | 0.32 | 0.209 | 0.0771 | 0.0206 |
| 0.50 | 1.72 | 0.808 | 0.28 | 0.155 | 0.0822 | 0.0159 |
| 0.55 | 1.77 | 0.827 | 0.317 | 0.171 | 0.118 | 0.0206 |
| 0.60 | 2.08 | 1.01 | 0.462 | 0.255 | 0.198 | 0.0408 |
| 0.65 | 2.64 | 1.39 | 0.835 | 0.436 | 0.368 | 0.0996 |
| 0.70 | 3.47 | 2.02 | 1.75 | 0.802 | 0.785 | 0.26 |
| 0.75 | 4.58 | 3 | 3.96 | 1.51 | 1.89 | 0.681 |
| 0.80 | 5.91 | 4.42 | 8.7 | 2.81 | 4.88 | 1.67 |
| 0.85 | 8.12 | 6.21 | 15.4 | 4.92 | 11.4 | 3.38 |

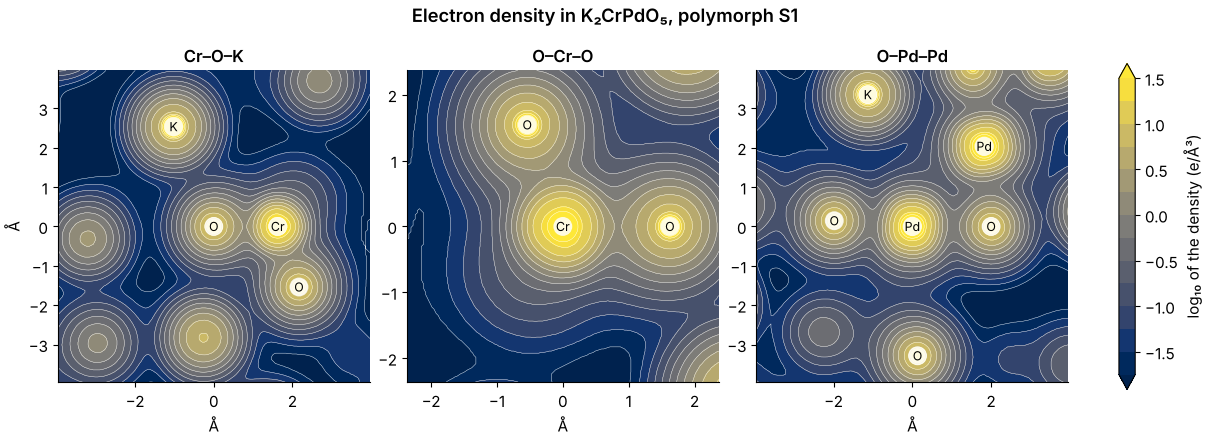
The density of all electrons in planes through Cr–O–K, O–Cr–O and O–Pd–Pd, with contours a quarter of a decade apart. Atoms within 0.35 Å of a plane are labelled.

The electron localisation function, ELF, is near 1 where electrons pair, 0.5 in a uniform gas, and near 0 between closed shells. It was found from the smooth valence orbitals on a grid of 36×50×80 points, so it is only qualitative near a nucleus, and means nothing inside the cores. These are its values along the same lines.

| Share | Cr–O | Pd–O | Pd–Pd | K–O | K–Pd | K–K |
| --- | --- | --- | --- | --- | --- | --- |
| 0.25 | 0.67 | 0.57 | 0.67 | 0.87 | 0.85 | 0.83 |
| 0.30 | 0.64 | 0.49 | 0.53 | 0.85 | 0.72 | 0.67 |
| 0.35 | 0.54 | 0.36 | 0.34 | 0.75 | 0.36 | 0.33 |
| 0.40 | 0.41 | 0.23 | 0.19 | 0.44 | 0.07 | 0.06 |
| 0.45 | 0.31 | 0.17 | 0.12 | 0.13 | 0.03 | 0.01 |
| 0.50 | 0.33 | 0.20 | 0.10 | 0.04 | 0.05 | 0.00 |
| 0.55 | 0.47 | 0.38 | 0.11 | 0.08 | 0.13 | 0.01 |
| 0.60 | 0.65 | 0.62 | 0.18 | 0.34 | 0.22 | 0.06 |
| 0.65 | 0.76 | 0.78 | 0.32 | 0.67 | 0.30 | 0.32 |
| 0.70 | 0.77 | 0.83 | 0.52 | 0.82 | 0.41 | 0.66 |
| 0.75 | 0.72 | 0.81 | 0.66 | 0.87 | 0.56 | 0.82 |

| Pair | Mean ELF where the density is least |
| --- | --- |
| Cr–O | 0.35 |
| Pd–O | 0.22 |
| Pd–Pd | 0.09 |
| K–O | 0.03 |
| K–Pd | 0.02 |
| K–K | 0.00 |

Its maxima above 0.6 that lie over 0.45 Å from every nucleus mark bonding pairs, lone pairs, or the closed outer shell of an anion or a cation. One this close to a heavy atom can lie inside its core. In a void with almost no density the function is unreliable. Those over 0.5 Å beyond the nearest atom's covalent radius aren't listed. This is the highest beside each site.

| Nearest site | ELF | Fractional position | Distance (Å) | Next nearest | Its distance (Å) |
| --- | --- | --- | --- | --- | --- |
| O8 | 0.89 | 0.250 0.700 0.112 | 0.58 | Pd2 | 2.32 |
| O9 | 0.89 | 0.750 0.740 0.975 | 0.62 | Pd2 | 2.38 |
| K4 | 0.88 | 0.139 0.840 0.988 | 0.71 | O3 | 2.29 |
| K1 | 0.88 | 0.611 0.920 0.525 | 0.71 | O1 | 2.41 |
| K3 | 0.88 | 0.167 0.160 0.762 | 0.68 | O1 | 2.38 |
| K2 | 0.88 | 0.111 0.640 0.625 | 0.67 | O2 | 2.29 |
| O2 | 0.87 | 0.889 0.700 0.712 | 0.60 | K2 | 2.05 |
| O4 | 0.87 | 0.417 0.680 0.300 | 0.61 | Cr2 | 2.00 |
| O1 | 0.86 | 0.806 0.040 0.650 | 0.59 | Cr1 | 2.11 |
| O5 | 0.86 | 0.833 0.620 0.312 | 0.59 | Cr2 | 2.08 |
| O10 | 0.86 | 0.361 0.940 0.750 | 0.62 | Cr1 | 2.13 |
| O3 | 0.86 | 0.806 0.020 0.925 | 0.60 | K4 | 2.04 |
| O7 | 0.86 | 0.083 0.420 0.462 | 0.60 | Cr2 | 2.20 |
| O6 | 0.86 | 0.167 0.860 0.500 | 0.58 | Cr2 | 2.11 |
| Cr2 | 0.78 | 0.222 0.620 0.412 | 0.48 | O7 | 1.46 |
| Cr1 | 0.78 | 0.694 0.900 0.800 | 0.46 | O10 | 1.46 |
| Pd1 | 0.73 | 0.000 0.440 0.988 | 0.52 | O8 | 1.75 |
| Pd2 | 0.73 | 0.306 0.400 0.162 | 0.52 | O2 | 1.70 |

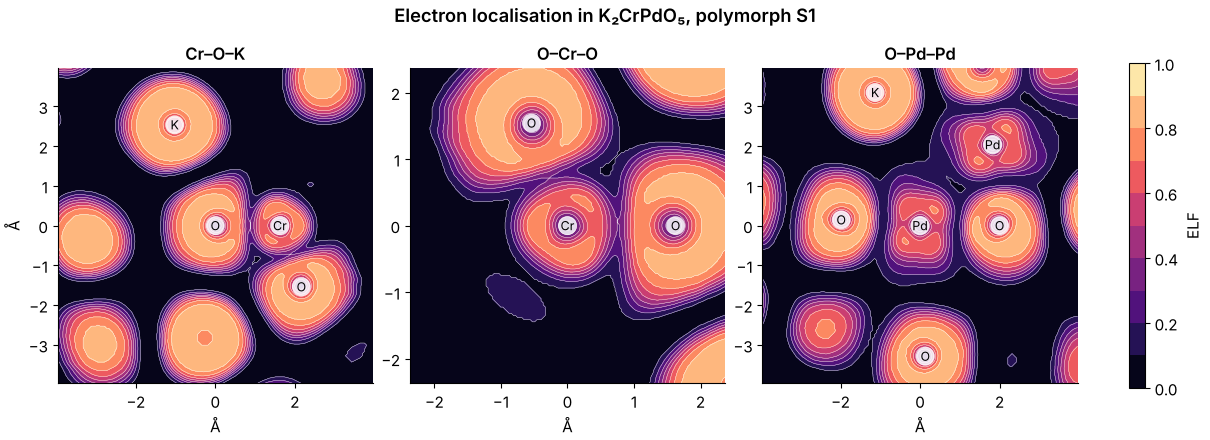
The electron localisation function of the valence electrons in planes through Cr–O–K, O–Cr–O and O–Pd–Pd. Atoms within 0.35 Å of a plane are labelled, and values inside their cores mean nothing. Any specks or ragged edges where the density is low are numerical noise.

VASP averages an electron's electrostatic energy in the smooth density over a small sphere round each nucleus. Between atoms of one element, a lower energy tends to bind the core electrons more tightly. It isn't a core level, which also feels exchange and correlation, and the true shape of the atom's own shells inside its sphere. So calculated core levels can split by more or less. These are VASP's values in eV, with the atoms in order of atomic number.

```
 average (electrostatic) potential at core
       1-121.4615       2-121.4615       3-121.8027       4-121.4155       5-121.4155
       6-121.8027       7-121.7489       8-121.7489       9-121.5263      10-121.5263
      11-121.5162      12-121.4583      13-121.4583      14-121.5162      15-121.4827
      16-121.4719      17-121.4719      18-121.4827      19-121.3619      20-121.3619
      21 -83.0199      22 -83.0199      23 -82.4254      24 -82.4844      25 -82.4254
      26 -82.4844      27 -82.7123      28 -82.7123      29-103.1858      30-103.1858
      31-103.2410      32-103.2410      33 -99.8352      34 -99.8352      35-100.0890
      36-100.0890
```

| Site | Energy at the core (eV) | Below the element's mean (eV) | Madelung potential of the Bader charges (V) | Of the nominal charges (V) |
| --- | --- | --- | --- | --- |
| K1 | -83.020 | +0.36 | -7.83 | -11.29 |
| K2 | -82.425 | -0.24 | -7.68 | -9.43 |
| K3 | -82.484 | -0.18 | -8.32 | -12.59 |
| K4 | -82.712 | +0.05 | -7.66 | -11.75 |
| Cr1 | -103.186 | -0.03 | -24.79 | -62.25 |
| Cr2 | -103.241 | +0.03 | -24.36 | -61.21 |
| Pd1 | -99.835 | -0.13 | -8.70 | -22.35 |
| Pd2 | -100.089 | +0.13 | -10.26 | -21.58 |
| O1 | -121.462 | -0.06 | +11.07 | +27.97 |
| O2 | -121.803 | +0.28 | +12.49 | +31.27 |
| O3 | -121.415 | -0.11 | +11.70 | +27.10 |
| O4 | -121.749 | +0.22 | +11.50 | +29.20 |
| O5 | -121.526 | 0.00 | +12.08 | +29.63 |
| O6 | -121.516 | -0.01 | +12.25 | +28.36 |
| O7 | -121.458 | -0.07 | +11.55 | +30.16 |
| O8 | -121.483 | -0.04 | +8.58 | +19.82 |
| O9 | -121.472 | -0.05 | +8.86 | +19.93 |
| O10 | -121.362 | -0.16 | +12.13 | +28.75 |

The Madelung potentials are Ewald sums over point charges at the other nuclei. A higher one binds electrons more tightly, but it leaves out the atom's own charge and the shapes of its neighbours, so it need not follow small shifts. Their energy, E = ½ Σ qV, is -6.98 eV per atom with the Bader charges and -39.39 with the nominal ones.

## Thermal expansion and heat capacity of polymorph S1

The phonons here are calculated in the learned interatomic potential that was used for the structure search.

A harmonic crystal doesn't expand. A real one does because its frequencies change with strain, so that straining it can lower the phonons' free energy at the cost of some elastic energy. Two routes are taken. The first expands to first order about the static structure, which gives every direction. The second finds the least of the free energy over several volumes, which also gives the bulk modulus against temperature, but it keeps the static shape of the cell at each volume. Neither includes the change of frequency that the phonons' own amplitudes bring.

### Polymorph S1

The structure (P2_1, 36 atoms) was taken from DFT and relaxed again in the learned potential, since phonons need a structure at rest in the forces that are used. Its volume went from 16.761 to 16.997 Å³ per atom, a change of 1.4%, and the furthest that an atom moved within the cell was 0.073 Å. The conventional cell is then a = 8.463, b = 5.561 and c = 13.239 Å, with α = 90.0°, β = 100.9° and γ = 90.0°.

The force constants come from moving each of the 36 atoms of the primitive cell by ±0.02 Å along three axes, in a supercell of 2556 atoms whose shortest repeat is 37.7 Å. On a mesh of 12×8×6 wave vectors, which avoids Γ, the frequencies reach 28.77 THz and average 10.01 THz. The lowest is 0.11 THz, so none on this mesh is imaginary.

The softest interpolated modes were calculated again in supercells that hold their wave vectors, which are given in the conventional cell's reciprocal axes.

| q | Atoms in the supercell | Lowest mode as interpolated (THz) | Calculated directly (THz) |
| --- | --- | --- | --- |
| (0, 0, 1/8) | 288 | 0.07i | 0.12 |

The mesh's modes are spread as follows, per atom of the crystal. Each mode is divided among the elements by their shares of its kinetic energy.

| Frequency (THz) | All | O | K | Cr | Pd |
| --- | --- | --- | --- | --- | --- |
| 0.00 to 0.96 | 0.0709 | 0.0197 | 0.0281 | 0.0086 | 0.0145 |
| 0.96 to 1.92 | 0.2170 | 0.0663 | 0.0848 | 0.0312 | 0.0348 |
| 1.92 to 2.88 | 0.2393 | 0.0738 | 0.1100 | 0.0306 | 0.0249 |
| 2.88 to 3.84 | 0.2597 | 0.0658 | 0.1386 | 0.0249 | 0.0306 |
| 3.84 to 4.80 | 0.3178 | 0.0859 | 0.1542 | 0.0217 | 0.0560 |
| 4.80 to 5.75 | 0.3134 | 0.1387 | 0.1121 | 0.0244 | 0.0381 |
| 5.75 to 6.71 | 0.0819 | 0.0240 | 0.0306 | 0.0059 | 0.0214 |
| 6.71 to 7.67 | 0.1073 | 0.0574 | 0.0047 | 0.0090 | 0.0362 |
| 7.67 to 8.63 | 0.0363 | 0.0178 | 0.0007 | 0.0027 | 0.0150 |
| 8.63 to 9.59 | 0.0231 | 0.0058 | 0.0001 | 0.0005 | 0.0168 |
| 9.59 to 10.55 | 0.1111 | 0.1050 | 0.0009 | 0.0042 | 0.0011 |
| 10.55 to 11.51 | 0.0812 | 0.0711 | 0.0003 | 0.0093 | 0.0005 |
| 11.51 to 12.47 | 0.3077 | 0.2603 | 0.0010 | 0.0403 | 0.0061 |
| 12.47 to 13.43 | 0.0369 | 0.0343 | 0.0000 | 0.0004 | 0.0022 |
| 13.43 to 14.39 | 0.1676 | 0.1441 | 0.0003 | 0.0099 | 0.0134 |
| 14.39 to 15.35 | 0.0501 | 0.0408 | 0.0001 | 0.0013 | 0.0078 |
| 15.35 to 16.30 | 0.0590 | 0.0500 | 0.0001 | 0.0003 | 0.0086 |
| 16.30 to 17.26 | 0.0197 | 0.0168 | 0.0000 | 0.0000 | 0.0028 |
| 17.26 to 18.22 | 0.0556 | 0.0532 | 0.0000 | 0.0001 | 0.0023 |
| 23.98 to 24.94 | 0.0556 | 0.0459 | 0.0000 | 0.0096 | 0.0000 |
| 24.94 to 25.90 | 0.0544 | 0.0470 | 0.0000 | 0.0073 | 0.0001 |
| 25.90 to 26.86 | 0.1123 | 0.0921 | 0.0000 | 0.0201 | 0.0001 |
| 26.86 to 27.81 | 0.0868 | 0.0596 | 0.0000 | 0.0272 | 0.0000 |
| 27.81 to 28.77 | 0.1354 | 0.0915 | 0.0001 | 0.0439 | 0.0000 |

#### Heat capacity and entropy

With x = hν/kT, a mode adds k·x²eˣ/(eˣ − 1)² to the heat capacity, k[x/(eˣ − 1) − ln(1 − e⁻ˣ)] to the entropy, and hν/2 + kT ln(1 − e⁻ˣ) to the free energy. These are averaged over the mesh, and given per atom. The mean square frequency is 168.56 THz², which corresponds to a Debye temperature of (h/k)·√(5⟨ν²⟩/3) = 804 K.

| T (K) | Free energy (meV) | Energy (meV) | Entropy (k) | Cv (k) | Cv (J/(g K)) |
| --- | --- | --- | --- | --- | --- |
| 0 | 62.10 | 62.10 | 0.0000 | 0.0000 | 0.0000 |
| 30 | 61.94 | 62.42 | 0.1883 | 0.3443 | 0.0814 |
| 40 | 61.72 | 62.79 | 0.3112 | 0.5183 | 0.1225 |
| 50 | 61.40 | 63.31 | 0.4450 | 0.6850 | 0.1619 |
| 75 | 60.06 | 65.18 | 0.7918 | 1.0328 | 0.2441 |
| 100 | 57.99 | 67.71 | 1.1271 | 1.3008 | 0.3075 |
| 125 | 55.22 | 70.75 | 1.4415 | 1.5188 | 0.3590 |
| 150 | 51.80 | 74.22 | 1.7350 | 1.7001 | 0.4018 |
| 200 | 43.16 | 82.19 | 2.2649 | 1.9820 | 0.4684 |
| 250 | 32.37 | 91.20 | 2.7305 | 2.1889 | 0.5174 |
| 300 | 19.70 | 100.98 | 3.1440 | 2.3451 | 0.5543 |
| 350 | 5.34 | 111.35 | 3.5149 | 2.4647 | 0.5825 |
| 400 | −10.54 | 122.18 | 3.8503 | 2.5572 | 0.6044 |
| 450 | −27.79 | 133.36 | 4.1558 | 2.6294 | 0.6215 |
| 500 | −46.31 | 144.82 | 4.4359 | 2.6865 | 0.6349 |
| 600 | −86.74 | 168.35 | 4.9336 | 2.7688 | 0.6544 |
| 700 | −131.15 | 192.46 | 5.3647 | 2.8235 | 0.6673 |
| 800 | −179.05 | 216.96 | 5.7444 | 2.8613 | 0.6763 |
| 900 | −230.04 | 241.74 | 6.0830 | 2.8884 | 0.6827 |
| 1000 | −283.79 | 266.72 | 6.3885 | 2.9084 | 0.6874 |

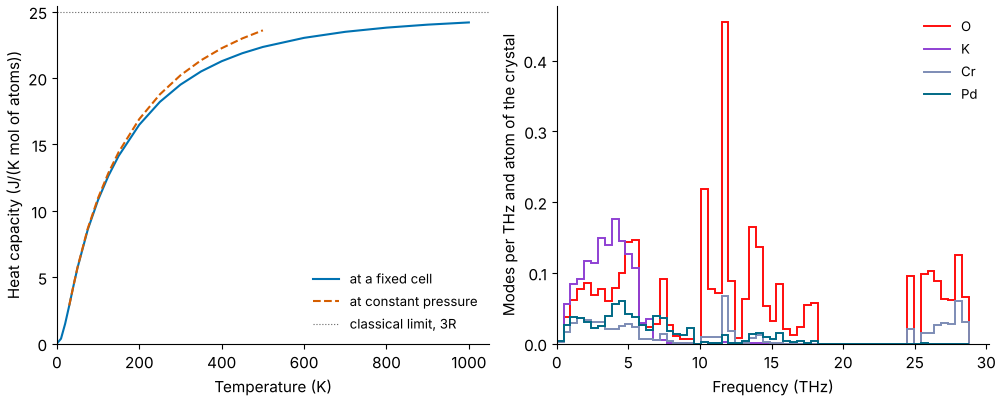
The lattice's heat capacity in S1 (left), and the density of the phonons from which it comes, divided among the elements by their shares of each mode's kinetic energy (right). The curve at constant pressure ends before the strain from warming passes 1.7% in the mean or 3% in one direction.

#### Stiffness

The cell was strained by ±0.6% in each of the six Voigt directions, with shears as engineering strains, and its atoms were relaxed each time. x, y and z are the Cartesian axes in which the conventional cell's unit vectors are a = (1.000, 0.000, 0.000), b = (0.000, 1.000, 0.000), c = (−0.189, 0.000, 0.982). Stresses are in GPa, and positive in tension.

| Strain | xx | yy | zz | yz | xz | xy | Energy (meV/atom) | Largest shift (Å) |
| --- | --- | --- | --- | --- | --- | --- | --- | --- |
| +xx | 0.225 | 0.070 | 0.061 | 0.000 | 0.008 | 0.000 | 0.072 | 0.018 |
| −xx | −0.241 | −0.078 | −0.070 | 0.000 | −0.007 | 0.000 | 0.076 | 0.018 |
| +yy | 0.071 | 0.287 | 0.121 | 0.000 | 0.010 | 0.000 | 0.092 | 0.024 |
| −yy | −0.079 | −0.303 | −0.130 | 0.000 | −0.012 | 0.000 | 0.095 | 0.024 |
| +zz | 0.063 | 0.123 | 0.184 | 0.000 | 0.037 | 0.000 | 0.058 | 0.036 |
| −zz | −0.069 | −0.127 | −0.193 | 0.000 | −0.038 | 0.000 | 0.061 | 0.036 |
| +yz | −0.001 | −0.001 | −0.002 | 0.056 | 0.000 | 0.011 | 0.017 | 0.015 |
| −yz | −0.001 | −0.001 | −0.002 | −0.056 | 0.000 | −0.011 | 0.017 | 0.015 |
| +xz | 0.007 | 0.011 | 0.036 | 0.000 | 0.046 | 0.000 | 0.014 | 0.015 |
| −xz | −0.009 | −0.011 | −0.038 | 0.000 | −0.045 | 0.000 | 0.014 | 0.015 |
| +xy | −0.003 | −0.003 | −0.003 | 0.011 | 0.000 | 0.073 | 0.023 | 0.022 |
| −xy | −0.003 | −0.003 | −0.003 | −0.011 | 0.000 | −0.073 | 0.023 | 0.022 |

Each column of the stiffness is the difference between two such stresses over 0.012. So C₁₁ = (0.225 − (−0.241))/0.012 = 38.9 GPa. Making the matrix symmetric and giving it the relaxed structure's symmetry changes no entry by more than 0.1 GPa.

| C (GPa) | xx | yy | zz | yz | xz | xy |
| --- | --- | --- | --- | --- | --- | --- |
| xx | 38.9 | 12.5 | 10.9 | 0.0 | 1.3 | 0.0 |
| yy | 12.5 | 49.2 | 20.9 | 0.0 | 1.9 | 0.0 |
| zz | 10.9 | 20.9 | 31.4 | 0.0 | 6.2 | 0.0 |
| yz | 0.0 | 0.0 | 0.0 | 9.4 | 0.0 | 1.8 |
| xz | 1.3 | 1.9 | 6.2 | 0.0 | 7.6 | 0.0 |
| xy | 0.0 | 0.0 | 0.0 | 1.8 | 0.0 | 12.2 |

Its least eigenvalue is 5.7 GPa, so it resists every strain. Its inverse is the compliance S, and one over the sum of S's upper left nine entries is the static bulk modulus under even pressure, 20.0 GPa.

#### Grüneisen parameters

The force constants were calculated again in each of the twelve strained cells. A mode with eigenvector e and angular frequency ω then has γᵢ = −⟨e|∂D/∂εᵢ|e⟩/(2ω²) = −∂ln ω/∂εᵢ, where D is the dynamical matrix, and its volume parameter is the mean of γ along x, y and z. The optical modes at Γ are these. Each tensor is given the relaxed structure's symmetry, since a supercell can have less. Modes within 0.005 THz share their mean. No separate long-range electric term is added to the phonons, so the splitting of longitudinal from transverse optical modes is missing at Γ and rough near it.

| Mode | THz | Mostly | γ xx | γ yy | γ zz | γ volume |
| --- | --- | --- | --- | --- | --- | --- |
| 4 | 0.87 | K 69% | 15.22 | 5.42 | 7.06 | 9.23 |
| 5 | 1.05 | Pd 41% | 0.91 | −0.25 | 2.92 | 1.20 |
| 6 | 1.15 | O 37% | 0.03 | 1.88 | 4.12 | 2.01 |
| 7 | 1.30 | K 51% | 0.77 | −0.63 | 1.56 | 0.57 |
| 8 | 1.51 | O 39% | 4.23 | 1.84 | 0.52 | 2.20 |
| 9 | 1.55 | O 32% | 1.25 | 1.31 | 2.75 | 1.77 |
| 10 | 1.58 | K 40% | 1.28 | −0.12 | 2.89 | 1.35 |
| 11 | 1.85 | K 36% | 2.56 | 1.10 | 0.48 | 1.38 |
| 12 | 1.89 | K 53% | 1.30 | 0.10 | 2.79 | 1.40 |
| 13 | 2.19 | K 65% | 5.09 | 3.02 | 4.40 | 4.17 |
| 14 | 2.28 | K 40% | 1.53 | 1.14 | 2.10 | 1.59 |
| 15 | 2.34 | K 44% | 4.65 | 3.43 | 4.86 | 4.31 |
| 16 | 2.42 | K 48% | 1.40 | 0.52 | 0.84 | 0.92 |
| 17 | 2.64 | K 56% | 1.56 | 0.51 | 1.22 | 1.09 |
| 18 | 2.76 | K 70% | 1.58 | 0.69 | 1.01 | 1.09 |
| 19 | 2.81 | K 57% | 2.53 | 1.63 | 1.84 | 2.00 |
| 20 | 2.88 | K 75% | 1.73 | 0.58 | 2.67 | 1.66 |
| 21 | 3.01 | O 38% | 1.62 | 1.20 | 1.69 | 1.51 |
| 22 | 3.13 | K 56% | 2.81 | 1.46 | 1.57 | 1.95 |
| 23 | 3.17 | K 37% | 0.81 | 0.90 | 1.49 | 1.07 |
| 24 | 3.22 | K 53% | 2.10 | 1.52 | 1.85 | 1.83 |
| 25 | 3.25 | K 44% | 1.02 | 1.04 | 1.01 | 1.02 |
| 26 | 3.54 | K 64% | 0.43 | 0.42 | 1.65 | 0.83 |
| 27 | 3.65 | K 47% | 0.51 | 0.28 | 1.14 | 0.64 |
| 28 | 3.78 | K 72% | 1.72 | 0.99 | 2.10 | 1.60 |
| 29 | 3.88 | Pd 57% | 0.79 | 0.15 | 0.74 | 0.56 |
| 30 | 3.95 | K 67% | 1.80 | 1.50 | 2.40 | 1.90 |
| 31 | 4.00 | K 54% | 1.80 | 1.07 | 0.90 | 1.26 |
| 32 | 4.04 | K 40% | 1.30 | 0.58 | 1.95 | 1.28 |
| 33 | 4.18 | K 41% | 0.76 | 0.88 | 1.91 | 1.18 |
| 34 | 4.19 | O 36% | 1.15 | 0.87 | 1.93 | 1.31 |
| 35 | 4.25 | K 64% | 1.53 | 1.11 | 1.21 | 1.28 |
| 36 | 4.48 | O 47% | 1.87 | 1.35 | 2.04 | 1.76 |
| 37 | 4.49 | Pd 52% | 0.96 | 0.45 | 0.88 | 0.77 |
| 38 | 4.69 | K 61% | 2.07 | 2.61 | 1.85 | 2.18 |
| 39 | 4.76 | K 45% | 1.69 | 1.74 | 1.63 | 1.69 |
| 40 | 4.82 | K 79% | 1.27 | 0.81 | 1.22 | 1.10 |
| 41 | 4.85 | O 50% | 1.83 | 1.90 | 1.28 | 1.67 |
| 42 | 4.95 | K 63% | 1.79 | 1.20 | 1.50 | 1.50 |
| 43 | 4.97 | O 50% | 1.66 | 1.67 | 1.38 | 1.57 |
| 44 | 5.04 | O 45% | 0.30 | 1.18 | 1.49 | 0.99 |
| 45 | 5.21 | O 57% | 1.12 | 0.68 | 1.38 | 1.06 |
| 46 | 5.26 | K 47% | 0.66 | 0.31 | 0.73 | 0.57 |
| 47 | 5.37 | Pd 73% | 0.10 | −0.18 | 0.34 | 0.09 |
| 48 | 5.46 | K 46% | 1.17 | 1.29 | 1.54 | 1.33 |
| 49 | 5.60 | O 47% | 1.27 | 0.75 | 2.46 | 1.49 |
| 50 | 5.64 | O 59% | 1.37 | 1.21 | 1.42 | 1.34 |
| 51 | 5.65 | O 58% | 0.57 | 0.70 | 2.26 | 1.18 |
| 52 | 6.02 | O 39% | 0.61 | 1.43 | 1.09 | 1.04 |
| 53 | 6.29 | K 54% | 0.74 | 1.16 | 1.20 | 1.04 |
| 54 | 6.62 | O 34% | 0.81 | 1.26 | 0.82 | 0.96 |
| 55 | 6.80 | Pd 86% | 0.04 | −0.11 | 0.25 | 0.06 |
| 56 | 7.43 | O 69% | 0.88 | 0.46 | 0.38 | 0.57 |
| 57 | 7.46 | O 61% | 0.55 | 0.63 | 0.45 | 0.54 |
| 58 | 7.63 | O 68% | 0.59 | 0.76 | 0.66 | 0.67 |
| 59 | 7.72 | Pd 49% | 0.41 | 1.15 | 0.35 | 0.64 |
| 60 | 9.55 | Pd 81% | 0.03 | 0.78 | 0.06 | 0.29 |
| 61 | 10.11 | O 94% | 0.36 | 0.28 | 0.61 | 0.42 |
| 62 | 10.13 | O 94% | 0.35 | 0.34 | 0.62 | 0.43 |
| 63 | 10.33 | O 96% | 0.06 | 0.43 | 0.16 | 0.22 |
| 64 | 10.42 | O 96% | 0.07 | 0.42 | 0.21 | 0.23 |
| 65 | 10.89 | O 89% | −0.02 | 0.12 | 0.08 | 0.06 |
| 66 | 10.93 | O 87% | −0.02 | 0.12 | 0.08 | 0.06 |
| 67 | 11.53 | O 87% | 0.18 | 0.31 | 0.03 | 0.17 |
| 68 | 11.57 | O 86% | 0.08 | 0.15 | 0.24 | 0.16 |
| 69 | 11.63 | O 88% | 0.10 | 0.01 | 0.23 | 0.11 |
| 70 | 11.65 | O 88% | 0.12 | 0.13 | 0.01 | 0.09 |
| 71 | 11.68 | O 92% | 0.01 | −0.29 | −0.04 | −0.11 |
| 72 | 11.77 | O 83% | 0.10 | 0.09 | 0.19 | 0.13 |
| 73 | 11.77 | O 84% | 0.10 | 0.09 | 0.19 | 0.13 |
| 74 | 11.81 | O 82% | 0.00 | 0.09 | 0.26 | 0.11 |
| 75 | 11.85 | O 81% | −0.02 | 0.11 | 0.04 | 0.04 |
| 76 | 11.99 | O 81% | 0.20 | 0.03 | 0.20 | 0.14 |
| 77 | 12.00 | O 86% | 0.15 | 0.16 | 0.40 | 0.24 |
| 78 | 12.08 | O 82% | 0.18 | 0.08 | 0.25 | 0.17 |
| 79 | 12.94 | O 90% | 0.13 | 0.79 | 0.31 | 0.41 |
| 80 | 13.51 | O 83% | −0.10 | 0.19 | 0.28 | 0.13 |
| 81 | 13.53 | O 94% | 0.10 | 0.32 | 0.28 | 0.23 |
| 82 | 13.77 | O 95% | 0.10 | 0.20 | 0.41 | 0.24 |
| 83 | 13.77 | O 91% | 0.10 | 0.20 | 0.41 | 0.24 |
| 84 | 13.90 | O 85% | 0.12 | 0.41 | 0.52 | 0.35 |
| 85 | 14.06 | O 84% | 0.64 | 0.42 | −0.11 | 0.32 |
| 86 | 14.30 | O 78% | 0.77 | 0.23 | −0.18 | 0.27 |
| 87 | 14.49 | O 83% | 0.20 | 0.31 | 0.35 | 0.29 |
| 88 | 15.18 | O 79% | 0.37 | 0.60 | 0.09 | 0.35 |
| 89 | 15.80 | O 85% | 0.17 | 0.68 | 0.19 | 0.35 |
| 90 | 17.01 | O 86% | −0.01 | 0.06 | 0.09 | 0.05 |
| 91 | 17.61 | O 98% | 0.12 | −0.03 | 0.08 | 0.06 |
| 92 | 17.97 | O 93% | 0.23 | −0.06 | 0.09 | 0.09 |
| 93 | 24.54 | O 79% | 0.04 | 0.31 | −0.25 | 0.04 |
| 94 | 24.74 | O 82% | 0.05 | 0.28 | −0.25 | 0.03 |
| 95 | 25.70 | O 85% | 0.23 | 0.23 | 0.15 | 0.20 |
| 96 | 25.71 | O 85% | 0.21 | 0.20 | 0.16 | 0.19 |
| 97 | 26.13 | O 88% | 0.05 | 0.11 | 0.06 | 0.07 |
| 98 | 26.15 | O 88% | 0.08 | 0.10 | 0.12 | 0.10 |
| 99 | 26.34 | O 80% | 0.03 | 0.11 | 0.11 | 0.09 |
| 100 | 26.62 | O 77% | 0.05 | 0.14 | 0.09 | 0.09 |
| 101 | 27.20 | O 70% | 0.09 | 0.12 | 0.21 | 0.14 |
| 102 | 27.20 | O 69% | 0.09 | 0.12 | 0.21 | 0.14 |
| 103 | 27.55 | O 69% | 0.19 | 0.13 | 0.14 | 0.16 |
| 104 | 27.57 | O 69% | 0.15 | 0.10 | 0.16 | 0.13 |
| 105 | 27.82 | O 67% | 0.22 | 0.18 | 0.15 | 0.18 |
| 106 | 27.99 | O 67% | 0.24 | 0.17 | 0.15 | 0.19 |
| 107 | 28.14 | O 67% | 0.06 | 0.30 | 0.35 | 0.23 |
| 108 | 28.64 | O 67% | 0.25 | 0.09 | 0.10 | 0.15 |

Over the whole mesh, with the branches numbered by frequency at each wave vector:

| Branch | Range (THz) | Mean γ | Its standard deviation | Heat capacity at 300 K (k) | Mostly |
| --- | --- | --- | --- | --- | --- |
| 1 | 0.11 to 0.87 | 3.91 | 2.96 | 0.999 | K 41% |
| 2 | 0.23 to 0.99 | 3.01 | 2.79 | 0.999 | K 38% |
| 3 | 0.34 to 1.09 | 2.71 | 1.41 | 0.998 | K 44% |
| 4 | 0.75 to 1.28 | 3.26 | 1.53 | 0.998 | K 43% |
| 5 | 0.89 to 1.40 | 2.20 | 0.89 | 0.997 | K 37% |
| 6 | 0.95 to 1.52 | 2.52 | 0.94 | 0.996 | K 37% |
| 7 | 1.10 to 1.70 | 2.58 | 0.98 | 0.995 | K 38% |
| 8 | 1.43 to 1.79 | 2.41 | 0.79 | 0.995 | K 38% |
| 9 | 1.53 to 1.86 | 2.16 | 0.76 | 0.994 | K 38% |
| 10 | 1.63 to 1.93 | 2.11 | 0.64 | 0.993 | K 38% |
| 11 | 1.78 to 2.03 | 1.84 | 0.66 | 0.992 | K 39% |
| 12 | 1.91 to 2.18 | 1.85 | 0.57 | 0.991 | K 39% |
| 13 | 2.05 to 2.27 | 2.02 | 0.74 | 0.990 | K 46% |
| 14 | 2.13 to 2.32 | 1.72 | 0.54 | 0.989 | K 46% |
| 15 | 2.25 to 2.44 | 1.87 | 0.51 | 0.988 | K 48% |
| 16 | 2.38 to 2.54 | 1.43 | 0.41 | 0.987 | K 45% |
| 17 | 2.45 to 2.69 | 1.47 | 0.31 | 0.986 | K 47% |
| 18 | 2.60 to 2.78 | 1.41 | 0.25 | 0.985 | K 45% |
| 19 | 2.71 to 2.96 | 1.67 | 0.29 | 0.983 | K 55% |
| 20 | 2.77 to 3.00 | 1.57 | 0.29 | 0.982 | K 54% |
| 21 | 2.92 to 3.09 | 1.52 | 0.30 | 0.981 | K 51% |
| 22 | 3.01 to 3.22 | 1.64 | 0.33 | 0.980 | K 53% |
| 23 | 3.07 to 3.28 | 1.82 | 0.42 | 0.978 | K 57% |
| 24 | 3.19 to 3.42 | 1.65 | 0.35 | 0.977 | K 51% |
| 25 | 3.31 to 3.56 | 1.16 | 0.15 | 0.975 | K 48% |
| 26 | 3.41 to 3.62 | 1.10 | 0.19 | 0.974 | K 53% |
| 27 | 3.48 to 3.77 | 1.23 | 0.28 | 0.972 | K 53% |
| 28 | 3.58 to 3.84 | 1.44 | 0.31 | 0.970 | K 63% |
| 29 | 3.75 to 3.94 | 1.27 | 0.34 | 0.969 | K 57% |
| 30 | 3.84 to 3.98 | 1.58 | 0.26 | 0.968 | K 61% |
| 31 | 3.88 to 4.09 | 1.27 | 0.24 | 0.966 | K 51% |
| 32 | 3.98 to 4.20 | 1.09 | 0.20 | 0.965 | K 48% |
| 33 | 4.10 to 4.25 | 1.21 | 0.14 | 0.964 | K 51% |
| 34 | 4.15 to 4.38 | 1.16 | 0.15 | 0.962 | K 49% |
| 35 | 4.29 to 4.50 | 1.39 | 0.26 | 0.960 | K 48% |
| 36 | 4.34 to 4.54 | 1.23 | 0.26 | 0.959 | K 46% |
| 37 | 4.43 to 4.64 | 1.16 | 0.23 | 0.957 | K 38% |
| 38 | 4.53 to 4.71 | 1.23 | 0.29 | 0.956 | K 41% |
| 39 | 4.62 to 4.81 | 1.27 | 0.20 | 0.954 | K 45% |
| 40 | 4.68 to 4.86 | 1.27 | 0.18 | 0.953 | K 49% |
| 41 | 4.77 to 4.95 | 1.44 | 0.18 | 0.951 | K 42% |
| 42 | 4.86 to 5.02 | 1.52 | 0.20 | 0.950 | O 43% |
| 43 | 4.96 to 5.15 | 1.34 | 0.24 | 0.948 | O 44% |
| 44 | 5.00 to 5.21 | 1.21 | 0.26 | 0.946 | O 44% |
| 45 | 5.11 to 5.32 | 1.03 | 0.19 | 0.944 | O 44% |
| 46 | 5.19 to 5.35 | 0.90 | 0.26 | 0.943 | O 43% |
| 47 | 5.27 to 5.41 | 0.78 | 0.21 | 0.941 | O 41% |
| 48 | 5.40 to 5.53 | 1.14 | 0.13 | 0.939 | O 46% |
| 49 | 5.45 to 5.64 | 1.18 | 0.10 | 0.937 | O 45% |
| 50 | 5.57 to 5.71 | 1.27 | 0.17 | 0.935 | O 51% |
| 51 | 5.64 to 5.79 | 1.38 | 0.14 | 0.933 | O 52% |
| 52 | 5.70 to 6.13 | 0.88 | 0.12 | 0.927 | Pd 40% |
| 53 | 6.13 to 6.36 | 1.10 | 0.07 | 0.921 | K 51% |
| 54 | 6.21 to 6.62 | 1.03 | 0.06 | 0.916 | K 37% |
| 55 | 6.78 to 6.84 | 0.36 | 0.17 | 0.907 | Pd 57% |
| 56 | 6.88 to 7.44 | 0.56 | 0.03 | 0.896 | O 57% |
| 57 | 7.43 to 7.63 | 0.61 | 0.05 | 0.887 | O 63% |
| 58 | 7.60 to 7.70 | 0.71 | 0.04 | 0.884 | O 63% |
| 59 | 7.72 to 8.32 | 0.45 | 0.11 | 0.874 | O 51% |
| 60 | 8.45 to 9.54 | 0.23 | 0.03 | 0.843 | Pd 70% |
| 61 | 10.10 to 10.25 | 0.38 | 0.05 | 0.805 | O 94% |
| 62 | 10.12 to 10.25 | 0.38 | 0.04 | 0.805 | O 94% |
| 63 | 10.30 to 10.36 | 0.25 | 0.04 | 0.801 | O 95% |
| 64 | 10.32 to 10.46 | 0.26 | 0.02 | 0.799 | O 95% |
| 65 | 10.89 to 11.05 | 0.08 | 0.01 | 0.778 | O 88% |
| 66 | 10.92 to 11.05 | 0.07 | 0.01 | 0.778 | O 88% |
| 67 | 11.43 to 11.59 | 0.22 | 0.01 | 0.760 | O 87% |
| 68 | 11.45 to 11.62 | 0.20 | 0.05 | 0.758 | O 86% |
| 69 | 11.60 to 11.69 | 0.06 | 0.07 | 0.755 | O 85% |
| 70 | 11.64 to 11.71 | 0.10 | 0.07 | 0.754 | O 86% |
| 71 | 11.67 to 11.73 | −0.02 | 0.10 | 0.753 | O 88% |
| 72 | 11.72 to 11.77 | 0.06 | 0.06 | 0.751 | O 86% |
| 73 | 11.75 to 11.79 | 0.05 | 0.04 | 0.750 | O 84% |
| 74 | 11.78 to 11.92 | 0.10 | 0.04 | 0.748 | O 83% |
| 75 | 11.83 to 11.93 | 0.13 | 0.04 | 0.747 | O 83% |
| 76 | 11.84 to 11.99 | 0.15 | 0.03 | 0.745 | O 83% |
| 77 | 11.96 to 12.06 | 0.16 | 0.03 | 0.742 | O 82% |
| 78 | 12.04 to 12.12 | 0.21 | 0.03 | 0.739 | O 84% |
| 79 | 12.94 to 13.29 | 0.38 | 0.02 | 0.702 | O 92% |
| 80 | 13.36 to 13.54 | 0.29 | 0.07 | 0.689 | O 93% |
| 81 | 13.54 to 13.74 | 0.24 | 0.05 | 0.683 | O 87% |
| 82 | 13.65 to 13.83 | 0.30 | 0.03 | 0.679 | O 87% |
| 83 | 13.74 to 14.11 | 0.23 | 0.05 | 0.672 | O 88% |
| 84 | 13.87 to 14.12 | 0.19 | 0.08 | 0.668 | O 87% |
| 85 | 14.07 to 14.44 | 0.27 | 0.03 | 0.661 | O 79% |
| 86 | 14.30 to 14.51 | 0.23 | 0.06 | 0.654 | O 79% |
| 87 | 14.48 to 15.44 | 0.23 | 0.04 | 0.636 | O 85% |
| 88 | 15.19 to 15.56 | 0.33 | 0.02 | 0.618 | O 83% |
| 89 | 15.53 to 16.11 | 0.30 | 0.07 | 0.606 | O 85% |
| 90 | 15.94 to 17.13 | 0.07 | 0.02 | 0.572 | O 86% |
| 91 | 17.60 to 17.75 | 0.06 | 0.00 | 0.535 | O 97% |
| 92 | 17.75 to 18.04 | 0.08 | 0.01 | 0.526 | O 94% |
| 93 | 24.53 to 24.79 | 0.04 | 0.01 | 0.313 | O 82% |
| 94 | 24.67 to 24.88 | 0.05 | 0.01 | 0.309 | O 84% |
| 95 | 25.62 to 25.79 | 0.19 | 0.01 | 0.286 | O 85% |
| 96 | 25.66 to 25.94 | 0.19 | 0.01 | 0.284 | O 88% |
| 97 | 26.06 to 26.18 | 0.10 | 0.01 | 0.276 | O 88% |
| 98 | 26.16 to 26.35 | 0.11 | 0.01 | 0.273 | O 85% |
| 99 | 26.35 to 26.58 | 0.10 | 0.01 | 0.267 | O 79% |
| 100 | 26.55 to 26.81 | 0.10 | 0.01 | 0.263 | O 76% |
| 101 | 27.19 to 27.36 | 0.16 | 0.01 | 0.249 | O 69% |
| 102 | 27.23 to 27.46 | 0.16 | 0.01 | 0.248 | O 69% |
| 103 | 27.49 to 27.94 | 0.14 | 0.01 | 0.239 | O 68% |
| 104 | 27.56 to 27.96 | 0.14 | 0.02 | 0.237 | O 68% |
| 105 | 27.83 to 28.13 | 0.18 | 0.02 | 0.233 | O 67% |
| 106 | 27.97 to 28.23 | 0.18 | 0.02 | 0.230 | O 67% |
| 107 | 28.15 to 28.55 | 0.18 | 0.02 | 0.226 | O 68% |
| 108 | 28.42 to 28.77 | 0.17 | 0.01 | 0.221 | O 68% |

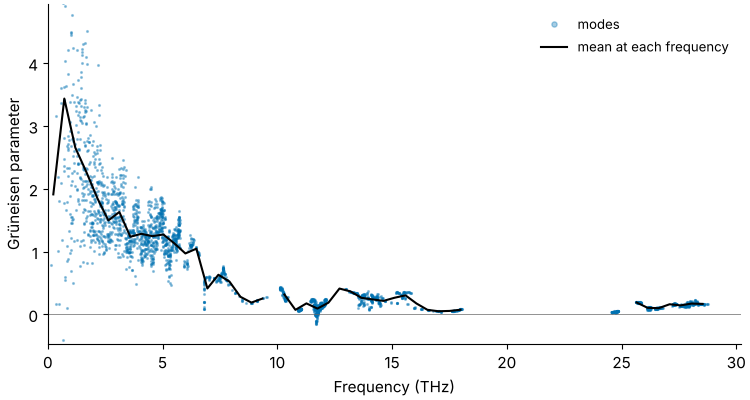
The volume Grüneisen parameters of 2,500 modes of S1 picked at random from the mesh, of which 25 lie outside the plot. A positive one softens as the crystal swells. Modes with a negative one hold 1.4% of the heat capacity at 300 K.

#### Expansion to first order

Warming at a fixed cell builds up a thermal pressure, positive in compression, whose slope with temperature is Σ c·γᵢ/V over the modes, where c is a mode's heat capacity. Letting the cell yield turns that into α = S·Σ c·γ/V. At 300 K, Cv = 2.3451 k per atom and V = 16.997 Å³ per atom, so Cv/V = 1.9049 MPa/K.

| Direction | γ, weighted by heat capacity | Thermal pressure's slope (MPa/K) | α (10⁻⁶/K) |
| --- | --- | --- | --- |
| xx | 1.208 | 2.301 | 43.36 |
| yy | 0.867 | 1.651 | −2.46 |
| zz | 1.192 | 2.270 | 59.29 |
| yz | 0.000 | 0.000 | 0.00 |
| xz | 0.210 | 0.399 | −2.26 |
| xy | 0.000 | 0.000 | 0.00 |

The first three add up to a volume coefficient of 100.2×10⁻⁶/K, and the shears are engineering strains. The tensor's principal values are −2.5, 43.3, 59.4×10⁻⁶/K. Zero-point motion alone swells the static cell by 1.09% in volume. The heat capacity at constant pressure adds T·V·α·C·α, which is 0.0847 k per atom at 300 K.

| T (K) | γ = αBV/Cv | α along a (10⁻⁶/K) | along b | along c | α volume | Volume over the static one (%) | Cp (J/(K mol of atoms)) |
| --- | --- | --- | --- | --- | --- | --- | --- |
| 30 | 2.008 | 18.13 | −2.68 | 8.86 | 28.09 | 1.125 | 2.871 |
| 40 | 1.872 | 22.99 | −3.06 | 15.93 | 39.42 | 1.159 | 4.329 |
| 50 | 1.774 | 26.83 | −3.37 | 22.80 | 49.38 | 1.203 | 5.730 |
| 75 | 1.609 | 33.17 | −3.75 | 36.07 | 67.51 | 1.351 | 8.674 |
| 100 | 1.483 | 36.68 | −3.76 | 44.18 | 78.41 | 1.535 | 10.967 |
| 125 | 1.381 | 38.78 | −3.63 | 49.18 | 85.21 | 1.740 | 12.847 |
| 150 | 1.299 | 40.14 | −3.45 | 52.41 | 89.72 | 1.959 | 14.423 |
| 200 | 1.182 | 41.79 | −3.06 | 56.11 | 95.16 | 2.423 | 16.906 |
| 250 | 1.105 | 42.75 | −2.73 | 58.03 | 98.24 | 2.907 | 18.766 |
| 300 | 1.051 | 43.36 | −2.46 | 59.14 | 100.19 | 3.403 | 20.203 |
| 350 | 1.013 | 43.79 | −2.25 | 59.83 | 101.50 | 3.908 | 21.334 |
| 400 | 0.986 | 44.10 | −2.08 | 60.30 | 102.43 | 4.418 | 22.240 |
| 450 | 0.965 | 44.33 | −1.95 | 60.62 | 103.11 | 4.932 | 22.977 |
| 500 | 0.949 | 44.51 | −1.84 | 60.86 | 103.63 | 5.448 | 23.587 |

Under 30 K the mesh is too coarse for the few modes that count. By 600 K the strain from warming has passed 1.7% in the mean or 3% in one direction, and a theory of first order gives no value.

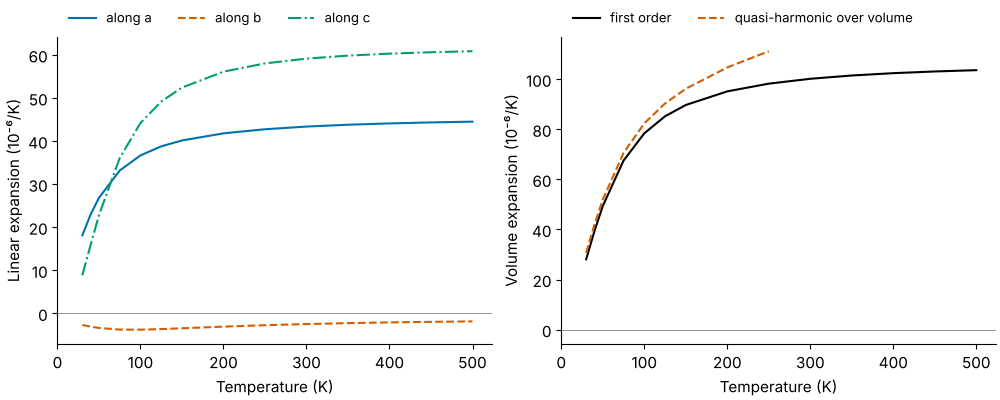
The coefficients of thermal expansion of S1, along the conventional cell's axes to first order (left) and of its volume (right). The first-order curves end before the strain from warming passes 1.7% in the mean or 3% in one direction. The quasi-harmonic curve ends where its least free energy leaves the volumes in the fit, or at 1,000 K.

#### The quasi-harmonic approximation over volume

At each of these volumes the cell's shape and the atoms were relaxed in the static potential, and the phonons were calculated again. Energies are in meV per atom, the static one being measured from the static minimum.

| Change (%) | Volume (Å³/atom) | Static energy | Static pressure (GPa) | Lowest mode (THz) | Mean (THz) | Phonons' free energy at 0 K | 300 K | 600 K | 900 K | In the fit |
| --- | --- | --- | --- | --- | --- | --- | --- | --- | --- | --- |
| −3.5 | 16.402 | 1.44 | 0.818 | 0.15 | 10.149 | 62.96 | 22.28 | −81.84 | −222.77 | yes |
| −2.0 | 16.657 | 0.45 | 0.435 | 0.14 | 10.087 | 62.57 | 21.16 | −83.97 | −225.93 | yes |
| −1.0 | 16.827 | 0.11 | 0.208 | 0.12 | 10.047 | 62.33 | 20.41 | −85.38 | −228.03 | yes |
| 0.0 | 16.997 | 0.00 | 0.000 | 0.08 | 10.010 | 62.10 | 19.71 | −86.71 | −229.99 | yes |
| 1.0 | 17.167 | 0.10 | −0.191 | 0.10 | 9.974 | 61.87 | 19.01 | −88.05 | −231.99 | yes |
| 2.0 | 17.337 | 0.40 | −0.376 | 0.08 | 9.940 | 61.66 | 18.35 | −89.30 | −233.84 | yes |
| 3.5 | 17.592 | 1.21 | −0.635 | 0.08 | 9.888 | 61.34 | 17.22 | −91.47 | −237.06 | yes |
| 5.0 | 17.847 | 2.42 | −0.878 | 0.31i | 9.836 | 61.02 | 16.14 | −93.40 | −239.80 | no |
| 7.0 | 18.187 | 4.59 | −1.161 | 0.59i | 9.767 | 60.61 | 16.68 | −91.20 | −235.57 | no |
| 9.5 | 18.612 | 7.91 | −1.289 | 0.75i | 9.741 | 60.46 | 16.75 | −90.82 | −234.83 | no |

Modes that are imaginary or under 0.1 THz are left out of the sums, and take their entropy with them. So the fit uses the longest run of volumes round the static one in which a real lowest mode keeps a third of its frequency, the share that is left out changes by under 0.05%, the cell relaxed, and the results lie on smooth curves.

The static energy is fitted by a third-order Birch–Murnaghan curve, which gives the calculated pressures within 0.01 GPa, and the phonons' free energy by a parabola, which misses it at 300 K by at most 0.052 meV per atom. Their sum F is least at the equilibrium volume. There B = V·∂²F/∂V², α = (∂s/∂V)/B with s the entropy, and Cp = Cv + T·V·B·α².

| T (K) | Volume (Å³/atom) | B (GPa) | α volume (10⁻⁶/K) | The same to first order | Cp (J/(K mol of atoms)) |
| --- | --- | --- | --- | --- | --- |
| 0 | 17.1797 | 19.8 | 0.0 | 0.0 | 0.000 |
| 50 | 17.2008 | 19.5 | 51.9 | 49.4 | 5.829 |
| 75 | 17.2273 | 19.3 | 70.6 | 67.5 | 8.771 |
| 100 | 17.2606 | 19.0 | 82.4 | 78.4 | 11.052 |
| 125 | 17.2978 | 18.8 | 90.3 | 85.2 | 12.920 |
| 150 | 17.3383 | 18.5 | 96.2 | 89.7 | 14.489 |
| 200 | 17.4260 | 17.9 | 104.7 | 95.2 | 16.967 |
| 250 | 17.5203 | 17.3 | 111.2 | 98.2 | 18.835 |

By 300 K the least free energy has left the volumes in the fit, and no value is given.

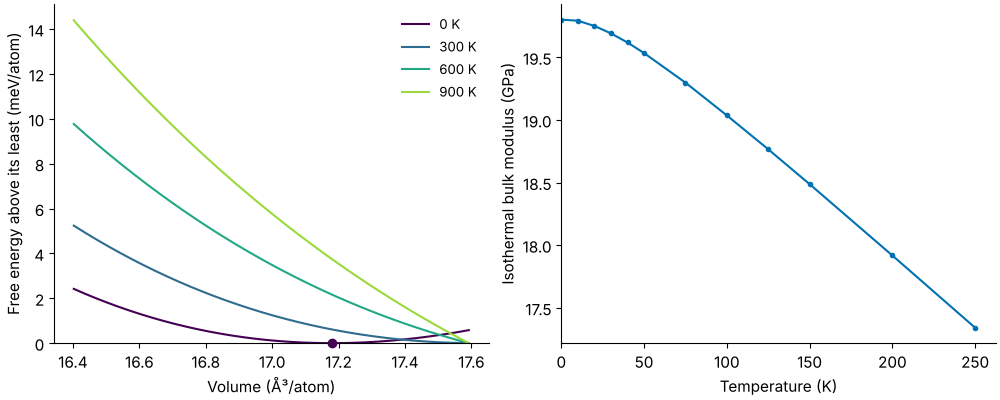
The fitted quasi-harmonic free energy of S1 against volume, each curve measured from its own lowest value, with a dot on each minimum that lies inside the range (left). The bulk modulus is the curvature at the minimum (right).

#### Error bars

The first-order calculation was repeated with a supercell of 1080 atoms, a mesh of 8×6×4 and strains of ±1.0%. Its lowest mode is 0.17 THz. At 300 K the two runs give the following.

| Run | α along a (10⁻⁶/K) | along b | along c | α volume | γ = αBV/Cv | Static B (GPa) | Cp (J/(K mol of atoms)) | Entropy (J/(K mol of atoms)) |
| --- | --- | --- | --- | --- | --- | --- | --- | --- |
| Main | 43.36 | −2.46 | 59.14 | 100.19 | 1.05 | 19.99 | 20.20 | 26.14 |
| Repeated | 50.89 | 5.78 | 44.58 | 99.63 | 1.05 | 20.02 | 20.18 | 26.15 |

The route over volume ends at 250 K, so the two theories' difference there is carried to 300 K in proportion to the temperature.

The potential was tested against r²SCAN+rVV10 in a cell of 36 atoms of S1, at rest and with every atom moved at random by about 0.06 Å along each axis, one way and then the opposite way. The part of the forces that changes sign is harmonic, and the part that keeps its sign is anharmonic.

| Part | DFT's rms force (eV/Å) | The potential's over DFT's, by least squares | Rms miss |
| --- | --- | --- | --- |
| Harmonic | 2.0470 | 1.00 | 2% |
| Anharmonic | 0.5340 | 1.01 | 2% |

Scaling each set of constants to match DFT gives a further row. The expansion goes as the cubic constants over the square of the harmonic ones, γ as their plain ratio, B as the harmonic ones, and the entropy as −1.5R times their logarithm.

| Value | Source | Arithmetic | Change |
| --- | --- | --- | --- |
| Volume expansion, first order (10⁻⁶/K) | supercell, mesh and strain | 99.63 − 100.19 | −0.56 |
| Volume expansion, first order (10⁻⁶/K) | the two theories | (111.20 − 98.24) × 300/250 | 15.55 |
| Volume expansion, first order (10⁻⁶/K) | the potential against DFT | 100.19 × (1.00²/1.01 − 1) | −0.99 |
| Grüneisen parameter, αBV/Cv | supercell, mesh and strain | 1.05 − 1.05 | 0.00 |
| Grüneisen parameter, αBV/Cv | the two theories | 15.55 × 0.0105, which is BV/Cv in 10⁶ K | 0.16 |
| Grüneisen parameter, αBV/Cv | the potential against DFT | 1.05 × (1.00/1.01 − 1) | −0.01 |
| Cp (J/(K mol of atoms)) | supercell, mesh and strain | 20.18 − 20.20 | −0.02 |
| Cp (J/(K mol of atoms)) | the expansion's bar | 2 × 15.59/105.11 × 0.70, which is Cp − Cv; 105.11 is the sum of the principal expansions without their signs | 0.21 |
| Vibrational entropy (J/(K mol of atoms)) | supercell, mesh and strain | 26.15 − 26.14 | 0.01 |
| Vibrational entropy (J/(K mol of atoms)) | the potential against DFT | 1.5R × ln 1.00 | 0.00 |
| Static bulk modulus (GPa) | supercell, mesh and strain | 20.02 − 19.99 | 0.03 |
| Static bulk modulus (GPa) | the potential against DFT | 19.99 × (1/1.00 − 1) | 0.00 |

A value's bar is the root of the sum of the squares of its changes, and at least one in the last place that is printed.

### The polymorph's values

| At 300 K | Value | Error bar | The bar covers |
| --- | --- | --- | --- |
| Volume expansion, first order (10⁻⁶/K) | 100.2 | ±15.6 | supercell, mesh and strain; the two theories; the potential against DFT |
| Grüneisen parameter, αBV/Cv | 1.05 | ±0.16 | supercell, mesh and strain; the two theories; the potential against DFT |
| Cp (J/(K mol of atoms)) | 20.20 | ±0.21 | supercell, mesh and strain; the expansion's bar |
| Vibrational entropy (J/(K mol of atoms)) | 26.14 | ±0.01 | supercell, mesh and strain; the potential against DFT |
| Static bulk modulus (GPa) | 20.0 | ±0.1 | supercell, mesh and strain; the potential against DFT |
| Cp (J/(g K)) | 0.574 | ±0.006 | supercell, mesh and strain; the expansion's bar |
| Debye temperature of the hot limit, from the mean square frequency (K) | 804 | not calculated | nothing |

The linear expansion of S1 at 300 K, to first order and in 10⁻⁶/K, is:

| Run | Along a | Along b | Along c | Least principal value | Middle | Greatest |
| --- | --- | --- | --- | --- | --- | --- |
| Main | 43.4 | −2.5 | 59.1 | −2.5 | 43.3 | 59.4 |
| Repeated with other settings | 50.9 | 5.8 | 44.6 | 5.8 | 41.6 | 52.3 |

As a test, six supercells were drawn from the harmonic phonons' own distribution of displacements, with zero-point motion. This is the rms force that the harmonic constants miss in them, as a share of the whole, at the first of 100, 300 and 600 K where it passes 40%. The test's supercell is smaller than the phonons', and has harmonic constants of its own. A large share need not shift an element's mean frequency much.

| T (K) | All atoms of S1 | O | K | Cr | Pd |
| --- | --- | --- | --- | --- | --- |
| 300 | 41% | 48% | 64% | 30% | 22% |

No bar covers anharmonicity beyond the quasi-harmonic level or the functional's error. The test against DFT enters only as overall ratios of the forces in a fixed cell, and strains nothing, so the potential's error can be far over these bars, most of all in the bulk modulus. With the force constants interpolated between the supercell's own wave vectors, S1 has imaginary modes down to 0.07i THz, which are left out of any sum that meets them. At q = (0, 0, 1/8) in the conventional cell's reciprocal axes, interpolation gives 0.07i THz, and a supercell that holds that wave vector gives 0.12 THz. So that mode is an artefact of the interpolation. In S1 41% of the rms force at 300 K isn't harmonic, so its values at that temperature and above are rough. No separate long-range electric term is added to the phonons, so the splitting of longitudinal from transverse optical modes is missing at Γ and rough near it. Values above room temperature assume that the phase survives.

## Thermal conductivity of the lattice of polymorph S1

The phonons here are calculated in the learned interatomic potential that was used for the structure search.

Phonons carry heat in two ways. Each mode travels as a particle until it is scattered, which gives κ = Σ c·v·v·τ/V from its heat capacity c, group velocity v and lifetime τ. Where branches lie closer together than their widths, heat also passes between them like a wave. That second part, the coherence, comes from the terms of the Green–Kubo formula that join two different branches at one wave vector, each weighted by a Lorentzian of their difference in frequency with the sum of their widths. It is negligible in simple crystals, but its share grows with temperature, and it can dominate in large or soft cells. Both need the modes' widths, and so the cubic part of the energy.

### Polymorph S1

The structure (36 atoms in the primitive cell) is at rest in the potential, and its harmonic constants come from a supercell of 2556 atoms.

#### How anharmonic it is

Six supercells were drawn at each temperature from the harmonic phonons' own distribution of displacements, with zero-point motion and without modes under 0.3 THz. The measure is the rms of the force that the harmonic constants miss, over the rms of the whole force. The test's supercell is smaller than the phonons', and has harmonic constants of its own. Perturbation theory is taken here to be rough where that passes 0.4.

| T (K) | All atoms | O | K | Cr | Pd |
| --- | --- | --- | --- | --- | --- |
| 100 | 0.211 | 0.238 | 0.367 | 0.174 | 0.178 |
| 300 | 0.414 | 0.483 | 0.639 | 0.298 | 0.224 |
| 600 | 0.576 | 0.647 | 0.811 | 0.365 | 0.296 |

#### Third-order force constants

Each atom of the primitive cell was moved by ±0.03 Å along each axis, together with each atom within 5.77 Å of it, in a supercell of 144 atoms. That took 63,360 supercells. From the force F on a third atom, Φ = −[F(+,+) − F(+,−) − F(−,+) + F(−,−)]/(4h²), where h is the step. The constants were kept for the 41,892 ordered sets of three atoms, the first in the primitive cell, that all lie within that range of one another. They should not depend on the order of the three, and averaging over the orders changed them by 0.35%. They should also sum to zero over any one atom, since moving the whole crystal costs nothing. The cut-off breaks that rule slightly, and restoring it changed them by 0.36%.

#### Widths

A mode decays into two others, or merges with one, at a rate given by the golden rule, and its width is that rate over 2π. The sum runs over a mesh of 120 wave vectors, of which 40 are distinct, with tetrahedra for the conservation of energy. Natural isotopes add a width that doesn't depend on temperature. Widths here are full widths in THz, and a lifetime is τ = 1/(2π × width). These are the optical modes at Γ. The rule fails for a mode that is wider than its frequency, and overstates the isotopes' width in a flat branch. No separate long-range electric term is added to the phonons, so the splitting of longitudinal from transverse optical modes is missing at Γ and rough near it.

| Mode | THz | Width at 100 K | 300 K | 600 K | From isotopes | Lifetime at 300 K (ps) |
| --- | --- | --- | --- | --- | --- | --- |
| 4 | 0.87 | 0.1640 | 0.5162 | overdamped | 0.0001 | 0.308 |
| 5 | 1.05 | 0.0321 | 0.1044 | 0.2106 | 0.0000 | 1.52 |
| 6 | 1.15 | 0.1211 | 0.3743 | 0.7512 | 0.0000 | 0.425 |
| 7 | 1.30 | 0.1336 | 0.4236 | 0.8524 | 0.0001 | 0.376 |
| 8 | 1.51 | 0.1679 | 0.5213 | 1.0467 | 0.0001 | 0.305 |
| 9 | 1.55 | 0.1557 | 0.4837 | 0.9714 | 0.0001 | 0.329 |
| 10 | 1.58 | 0.1306 | 0.4084 | 0.8209 | 0.0001 | 0.390 |
| 11 | 1.85 | 0.1073 | 0.3383 | 0.6807 | 0.0001 | 0.470 |
| 12 | 1.89 | 0.1521 | 0.4768 | 0.9590 | 0.0001 | 0.334 |
| 13 | 2.19 | 0.3449 | 1.0492 | 2.1019 | 0.0004 | 0.152 |
| 14 | 2.28 | 0.1479 | 0.4605 | 0.9257 | 0.0003 | 0.345 |
| 15 | 2.34 | 0.3825 | 1.1627 | 2.3295 | 0.0005 | 0.137 |
| 16 | 2.42 | 0.1567 | 0.4894 | 0.9843 | 0.0002 | 0.325 |
| 17 | 2.64 | 0.1978 | 0.6120 | 1.2290 | 0.0002 | 0.260 |
| 18 | 2.76 | 0.1570 | 0.4930 | 0.9912 | 0.0002 | 0.323 |
| 19 | 2.81 | 0.1722 | 0.5295 | 1.0623 | 0.0006 | 0.300 |
| 20 | 2.88 | 0.1858 | 0.5658 | 1.1339 | 0.0009 | 0.281 |
| 21 | 3.01 | 0.1724 | 0.5409 | 1.0876 | 0.0004 | 0.294 |
| 22 | 3.13 | 0.1758 | 0.5477 | 1.1002 | 0.0011 | 0.290 |
| 23 | 3.17 | 0.1054 | 0.3298 | 0.6631 | 0.0006 | 0.482 |
| 24 | 3.22 | 0.1142 | 0.3526 | 0.7080 | 0.0014 | 0.450 |
| 25 | 3.25 | 0.1216 | 0.3813 | 0.7668 | 0.0003 | 0.417 |
| 26 | 3.54 | 0.2411 | 0.7466 | 1.4992 | 0.0009 | 0.213 |
| 27 | 3.65 | 0.0902 | 0.2816 | 0.5666 | 0.0010 | 0.563 |
| 28 | 3.78 | 0.1388 | 0.4180 | 0.8372 | 0.0061 | 0.375 |
| 29 | 3.88 | 0.0827 | 0.2601 | 0.5235 | 0.0016 | 0.608 |
| 30 | 3.95 | 0.1565 | 0.4697 | 0.9405 | 0.0025 | 0.337 |
| 31 | 4.00 | 0.1824 | 0.5509 | 1.1038 | 0.0007 | 0.289 |
| 32 | 4.04 | 0.1104 | 0.3396 | 0.6832 | 0.0017 | 0.466 |
| 33 | 4.18 | 0.0911 | 0.2816 | 0.5662 | 0.0015 | 0.562 |
| 34 | 4.19 | 0.1520 | 0.4640 | 0.9337 | 0.0011 | 0.342 |
| 35 | 4.25 | 0.2407 | 0.7282 | 1.4594 | 0.0017 | 0.218 |
| 36 | 4.48 | 0.1903 | 0.5822 | 1.1690 | 0.0014 | 0.273 |
| 37 | 4.49 | 0.0929 | 0.2841 | 0.5715 | 0.0057 | 0.549 |
| 38 | 4.69 | 0.1434 | 0.4517 | 0.9104 | 0.0009 | 0.352 |
| 39 | 4.76 | 0.1361 | 0.4382 | 0.8874 | 0.0008 | 0.363 |
| 40 | 4.82 | 0.1612 | 0.4708 | 0.9401 | 0.0035 | 0.336 |
| 41 | 4.85 | 0.1647 | 0.5048 | 1.0146 | 0.0011 | 0.315 |
| 42 | 4.95 | 0.1695 | 0.4949 | 0.9886 | 0.0014 | 0.321 |
| 43 | 4.97 | 0.2238 | 0.6670 | 1.3353 | 0.0008 | 0.238 |
| 44 | 5.04 | 0.1538 | 0.4583 | 0.9176 | 0.0004 | 0.347 |
| 45 | 5.21 | 0.1188 | 0.3492 | 0.6986 | 0.0011 | 0.454 |
| 46 | 5.26 | 0.2028 | 0.5988 | 1.1994 | 0.0035 | 0.264 |
| 47 | 5.37 | 0.0324 | 0.1007 | 0.2060 | 0.0091 | 1.45 |
| 48 | 5.46 | 0.0867 | 0.2654 | 0.5343 | 0.0021 | 0.595 |
| 49 | 5.60 | 0.2337 | 0.7095 | 1.4267 | 0.0024 | 0.224 |
| 50 | 5.64 | 0.2207 | 0.6513 | 1.3051 | 0.0013 | 0.244 |
| 51 | 5.65 | 0.2242 | 0.6781 | 1.3634 | 0.0013 | 0.234 |
| 52 | 6.02 | 0.2021 | 0.5829 | 1.1655 | 0.0026 | 0.272 |
| 53 | 6.29 | 0.1892 | 0.5697 | 1.1478 | 0.0068 | 0.276 |
| 54 | 6.62 | 0.1163 | 0.3381 | 0.6779 | 0.0000 | 0.471 |
| 55 | 6.80 | 0.0247 | 0.0744 | 0.1503 | 0.1855 | 0.612 |
| 56 | 7.43 | 0.0835 | 0.2407 | 0.4833 | 0.0007 | 0.659 |
| 57 | 7.46 | 0.0726 | 0.2118 | 0.4261 | 0.0029 | 0.741 |
| 58 | 7.63 | 0.0948 | 0.2660 | 0.5316 | 0.0053 | 0.587 |
| 59 | 7.72 | 0.0639 | 0.1874 | 0.3771 | 0.0005 | 0.847 |
| 60 | 9.55 | 0.0267 | 0.0787 | 0.1600 | 0.0028 | 1.95 |
| 61 | 10.11 | 0.1227 | 0.3186 | 0.6295 | 0.0062 | 0.490 |
| 62 | 10.13 | 0.1218 | 0.3279 | 0.6513 | 0.0132 | 0.467 |
| 63 | 10.33 | 0.0939 | 0.2191 | 0.4266 | 0.0197 | 0.666 |
| 64 | 10.42 | 0.1090 | 0.2511 | 0.4878 | 0.0069 | 0.617 |
| 65 | 10.89 | 0.1052 | 0.2739 | 0.5405 | 0.0000 | 0.581 |
| 66 | 10.93 | 0.1083 | 0.2760 | 0.5433 | 0.0155 | 0.546 |
| 67 | 11.53 | 0.0501 | 0.1248 | 0.2473 | 0.0062 | 1.21 |
| 68 | 11.57 | 0.0246 | 0.0688 | 0.1389 | 0.0036 | 2.20 |
| 69 | 11.63 | 0.0421 | 0.1177 | 0.2372 | 0.0122 | 1.23 |
| 70 | 11.65 | 0.0292 | 0.0913 | 0.1869 | 0.0098 | 1.58 |
| 71 | 11.68 | 0.0489 | 0.1794 | 0.3759 | 0.0186 | 0.804 |
| 72 | 11.77 | 0.0364 | 0.1032 | 0.2082 | 0.0162 | 1.33 |
| 73 | 11.77 | 0.0346 | 0.0930 | 0.1868 | 0.0171 | 1.44 |
| 74 | 11.81 | 0.1081 | 0.2397 | 0.4644 | 0.0059 | 0.648 |
| 75 | 11.85 | 0.0610 | 0.1516 | 0.3000 | 0.0052 | 1.02 |
| 76 | 11.99 | 0.0624 | 0.1672 | 0.3317 | 0.0062 | 0.918 |
| 77 | 12.00 | 0.0438 | 0.1073 | 0.2106 | 0.0075 | 1.39 |
| 78 | 12.08 | 0.0535 | 0.1376 | 0.2714 | 0.0078 | 1.09 |
| 79 | 12.94 | 0.0546 | 0.2042 | 0.4265 | 0.0119 | 0.737 |
| 80 | 13.51 | 0.1066 | 0.2986 | 0.5963 | 0.0054 | 0.524 |
| 81 | 13.53 | 0.0708 | 0.2307 | 0.4722 | 0.0260 | 0.620 |
| 82 | 13.77 | 0.0932 | 0.2742 | 0.5524 | 0.0102 | 0.560 |
| 83 | 13.77 | 0.0524 | 0.1460 | 0.2933 | 0.0119 | 1.01 |
| 84 | 13.90 | 0.0416 | 0.1013 | 0.2015 | 0.0063 | 1.48 |
| 85 | 14.06 | 0.0950 | 0.2401 | 0.4828 | 0.0074 | 0.643 |
| 86 | 14.30 | 0.1054 | 0.2462 | 0.4840 | 0.0030 | 0.638 |
| 87 | 14.49 | 0.0652 | 0.1711 | 0.3430 | 0.0026 | 0.916 |
| 88 | 15.18 | 0.1525 | 0.3640 | 0.7068 | 0.0017 | 0.435 |
| 89 | 15.80 | 0.1200 | 0.2841 | 0.5506 | 0.0059 | 0.549 |
| 90 | 17.01 | 0.1394 | 0.2766 | 0.5188 | 0.0094 | 0.557 |
| 91 | 17.61 | 0.1195 | 0.2315 | 0.4307 | 0.0204 | 0.632 |
| 92 | 17.97 | 0.1302 | 0.2522 | 0.4689 | 0.0290 | 0.566 |
| 93 | 24.54 | 0.0079 | 0.0238 | 0.0487 | 0.0014 | 6.32 |
| 94 | 24.74 | 0.0199 | 0.0407 | 0.0772 | 0.0757 | 1.37 |
| 95 | 25.70 | 0.0664 | 0.1302 | 0.2430 | 0.1125 | 0.656 |
| 96 | 25.71 | 0.0736 | 0.1325 | 0.2419 | 0.1006 | 0.683 |
| 97 | 26.13 | 0.0633 | 0.1113 | 0.2024 | 0.0387 | 1.06 |
| 98 | 26.15 | 0.0469 | 0.0914 | 0.1707 | 0.0529 | 1.10 |
| 99 | 26.34 | 0.0373 | 0.0970 | 0.1910 | 0.0001 | 1.64 |
| 100 | 26.62 | 0.0391 | 0.1017 | 0.1992 | 0.0150 | 1.36 |
| 101 | 27.20 | 0.0425 | 0.1206 | 0.2391 | 0.0006 | 1.31 |
| 102 | 27.20 | 0.0397 | 0.1167 | 0.2333 | 0.0012 | 1.35 |
| 103 | 27.55 | 0.0371 | 0.1009 | 0.1987 | 0.0216 | 1.30 |
| 104 | 27.57 | 0.0378 | 0.0979 | 0.1909 | 0.0222 | 1.33 |
| 105 | 27.82 | 0.0251 | 0.0719 | 0.1430 | 0.0133 | 1.87 |
| 106 | 27.99 | 0.0216 | 0.0524 | 0.1005 | 0.0311 | 1.91 |
| 107 | 28.14 | 0.0526 | 0.1148 | 0.2158 | 0.0546 | 0.939 |
| 108 | 28.64 | 0.0380 | 0.0916 | 0.1754 | 0.0313 | 1.30 |

Over the whole mesh at 300 K, with the branches numbered by frequency and the means weighted by heat capacity:

| Branch | Mean THz | Heat capacity (kJ/(m³ K)) | Mean speed (km/s) | Mean width (THz) | Particle conductivity (mW/(m K)) |
| --- | --- | --- | --- | --- | --- |
| 1 | 0.62 | 22.4 | 0.877 | 0.2701 | 15.1 |
| 2 | 0.76 | 22.3 | 0.996 | 0.2938 | 13.8 |
| 3 | 0.96 | 22.3 | 0.729 | 0.3026 | 9.8 |
| 4 | 1.07 | 22.5 | 0.757 | 0.3660 | 4.9 |
| 5 | 1.23 | 22.5 | 0.705 | 0.3314 | 3.4 |
| 6 | 1.33 | 22.5 | 0.735 | 0.4109 | 2.7 |
| 7 | 1.48 | 22.5 | 0.745 | 0.3909 | 2.5 |
| 8 | 1.60 | 22.4 | 0.554 | 0.4519 | 1.1 |
| 9 | 1.71 | 22.4 | 0.530 | 0.4443 | 0.9 |
| 10 | 1.82 | 22.4 | 0.461 | 0.5321 | 0.7 |
| 11 | 1.93 | 22.4 | 0.450 | 0.4542 | 0.7 |
| 12 | 2.03 | 22.4 | 0.466 | 0.4678 | 0.8 |
| 13 | 2.16 | 22.3 | 0.406 | 0.5294 | 0.5 |
| 14 | 2.24 | 22.3 | 0.400 | 0.5155 | 0.5 |
| 15 | 2.35 | 22.3 | 0.368 | 0.5319 | 0.4 |
| 16 | 2.45 | 22.3 | 0.459 | 0.4739 | 0.7 |
| 17 | 2.58 | 22.2 | 0.426 | 0.4880 | 0.5 |
| 18 | 2.69 | 22.2 | 0.427 | 0.4823 | 0.5 |
| 19 | 2.83 | 22.2 | 0.348 | 0.5745 | 0.3 |
| 20 | 2.91 | 22.2 | 0.340 | 0.5345 | 0.4 |
| 21 | 3.01 | 22.1 | 0.374 | 0.4859 | 0.4 |
| 22 | 3.11 | 22.1 | 0.353 | 0.4981 | 0.4 |
| 23 | 3.20 | 22.1 | 0.346 | 0.5084 | 0.4 |
| 24 | 3.31 | 22.0 | 0.399 | 0.5059 | 0.5 |
| 25 | 3.45 | 22.0 | 0.350 | 0.4433 | 0.4 |
| 26 | 3.53 | 22.0 | 0.355 | 0.4753 | 0.4 |
| 27 | 3.66 | 21.9 | 0.364 | 0.4132 | 0.5 |
| 28 | 3.76 | 21.9 | 0.340 | 0.4185 | 0.5 |
| 29 | 3.86 | 21.9 | 0.319 | 0.4174 | 0.4 |
| 30 | 3.92 | 21.8 | 0.255 | 0.4701 | 0.2 |
| 31 | 4.01 | 21.8 | 0.425 | 0.4647 | 0.6 |
| 32 | 4.09 | 21.8 | 0.346 | 0.4523 | 0.4 |
| 33 | 4.18 | 21.7 | 0.339 | 0.5324 | 0.3 |
| 34 | 4.25 | 21.7 | 0.457 | 0.5061 | 0.8 |
| 35 | 4.37 | 21.7 | 0.346 | 0.5034 | 0.3 |
| 36 | 4.44 | 21.6 | 0.313 | 0.4139 | 0.4 |
| 37 | 4.53 | 21.6 | 0.454 | 0.4167 | 1.0 |
| 38 | 4.61 | 21.6 | 0.312 | 0.4720 | 0.3 |
| 39 | 4.69 | 21.5 | 0.382 | 0.4693 | 0.4 |
| 40 | 4.76 | 21.5 | 0.295 | 0.4457 | 0.3 |
| 41 | 4.87 | 21.5 | 0.261 | 0.4897 | 0.2 |
| 42 | 4.93 | 21.4 | 0.291 | 0.4910 | 0.3 |
| 43 | 5.02 | 21.4 | 0.304 | 0.4956 | 0.3 |
| 44 | 5.10 | 21.4 | 0.386 | 0.4318 | 0.5 |
| 45 | 5.20 | 21.3 | 0.312 | 0.4223 | 0.4 |
| 46 | 5.26 | 21.3 | 0.289 | 0.4851 | 0.4 |
| 47 | 5.34 | 21.2 | 0.318 | 0.4857 | 0.7 |
| 48 | 5.46 | 21.2 | 0.353 | 0.4101 | 0.7 |
| 49 | 5.55 | 21.1 | 0.257 | 0.4729 | 0.2 |
| 50 | 5.64 | 21.1 | 0.247 | 0.5521 | 0.2 |
| 51 | 5.72 | 21.1 | 0.250 | 0.5542 | 0.2 |
| 52 | 5.99 | 20.9 | 0.505 | 0.3668 | 2.4 |
| 53 | 6.24 | 20.8 | 0.302 | 0.5532 | 0.2 |
| 54 | 6.44 | 20.7 | 0.414 | 0.3977 | 0.6 |
| 55 | 6.81 | 20.5 | 0.087 | 0.2902 | 0.0 |
| 56 | 7.21 | 20.2 | 0.735 | 0.2556 | 3.3 |
| 57 | 7.53 | 20.0 | 0.304 | 0.2581 | 0.5 |
| 58 | 7.65 | 19.9 | 0.176 | 0.2620 | 0.2 |
| 59 | 7.99 | 19.7 | 0.678 | 0.2231 | 2.7 |
| 60 | 8.99 | 19.0 | 1.187 | 0.1276 | 14.8 |
| 61 | 10.18 | 18.2 | 0.150 | 0.3212 | 0.1 |
| 62 | 10.19 | 18.2 | 0.138 | 0.3283 | 0.1 |
| 63 | 10.33 | 18.1 | 0.075 | 0.2536 | 0.0 |
| 64 | 10.38 | 18.0 | 0.151 | 0.2632 | 0.1 |
| 65 | 10.97 | 17.6 | 0.166 | 0.2893 | 0.1 |
| 66 | 10.99 | 17.6 | 0.143 | 0.2803 | 0.1 |
| 67 | 11.50 | 17.1 | 0.165 | 0.0846 | 0.4 |
| 68 | 11.55 | 17.1 | 0.212 | 0.0955 | 0.6 |
| 69 | 11.65 | 17.0 | 0.105 | 0.1482 | 0.1 |
| 70 | 11.68 | 17.0 | 0.117 | 0.1411 | 0.1 |
| 71 | 11.71 | 17.0 | 0.068 | 0.1726 | 0.0 |
| 72 | 11.74 | 17.0 | 0.067 | 0.1655 | 0.0 |
| 73 | 11.77 | 16.9 | 0.053 | 0.1675 | 0.0 |
| 74 | 11.83 | 16.9 | 0.140 | 0.1603 | 0.1 |
| 75 | 11.88 | 16.8 | 0.134 | 0.1788 | 0.1 |
| 76 | 11.92 | 16.8 | 0.152 | 0.1762 | 0.1 |
| 77 | 12.02 | 16.7 | 0.160 | 0.1304 | 0.2 |
| 78 | 12.08 | 16.7 | 0.094 | 0.1236 | 0.1 |
| 79 | 13.10 | 15.8 | 0.386 | 0.2375 | 0.7 |
| 80 | 13.47 | 15.5 | 0.205 | 0.2393 | 0.2 |
| 81 | 13.64 | 15.4 | 0.244 | 0.2053 | 0.3 |
| 82 | 13.73 | 15.3 | 0.230 | 0.1765 | 0.3 |
| 83 | 13.93 | 15.2 | 0.392 | 0.2327 | 0.8 |
| 84 | 14.02 | 15.1 | 0.252 | 0.2426 | 0.3 |
| 85 | 14.23 | 14.9 | 0.378 | 0.2668 | 0.5 |
| 86 | 14.39 | 14.8 | 0.256 | 0.2857 | 0.2 |
| 87 | 14.89 | 14.4 | 1.029 | 0.1719 | 7.0 |
| 88 | 15.39 | 13.9 | 0.461 | 0.2977 | 0.7 |
| 89 | 15.70 | 13.7 | 0.692 | 0.2629 | 2.2 |
| 90 | 16.60 | 12.9 | 1.332 | 0.2183 | 7.6 |
| 91 | 17.67 | 12.1 | 0.170 | 0.2784 | 0.1 |
| 92 | 17.89 | 11.9 | 0.298 | 0.2874 | 0.2 |
| 93 | 24.68 | 7.1 | 0.314 | 0.0872 | 0.5 |
| 94 | 24.80 | 7.0 | 0.205 | 0.1205 | 0.2 |
| 95 | 25.71 | 6.5 | 0.219 | 0.2366 | 0.1 |
| 96 | 25.78 | 6.4 | 0.307 | 0.2201 | 0.2 |
| 97 | 26.14 | 6.2 | 0.131 | 0.1188 | 0.1 |
| 98 | 26.22 | 6.2 | 0.200 | 0.1430 | 0.2 |
| 99 | 26.51 | 6.0 | 0.287 | 0.1546 | 0.2 |
| 100 | 26.67 | 5.9 | 0.380 | 0.1603 | 0.4 |
| 101 | 27.25 | 5.6 | 0.188 | 0.1965 | 0.1 |
| 102 | 27.33 | 5.6 | 0.266 | 0.1867 | 0.2 |
| 103 | 27.72 | 5.4 | 0.489 | 0.1177 | 0.8 |
| 104 | 27.80 | 5.4 | 0.524 | 0.1147 | 1.0 |
| 105 | 28.01 | 5.2 | 0.451 | 0.1285 | 0.7 |
| 106 | 28.13 | 5.2 | 0.371 | 0.1225 | 0.5 |
| 107 | 28.33 | 5.1 | 0.475 | 0.1091 | 1.1 |
| 108 | 28.57 | 5.0 | 0.369 | 0.1089 | 0.4 |

The heat capacity comes to 1.90 MJ/(m³ K), and the last column to 0.128 W/(m K). The mean mode moves at 0.38 km/s and has a width of 0.36 THz, against a mean spacing between branches of 28.77/108 = 0.27 THz. Weighted by the particle conductivity, the median speed is 1.35 km/s, the median lifetime 0.98 ps and the median mean free path 1.4 nm.

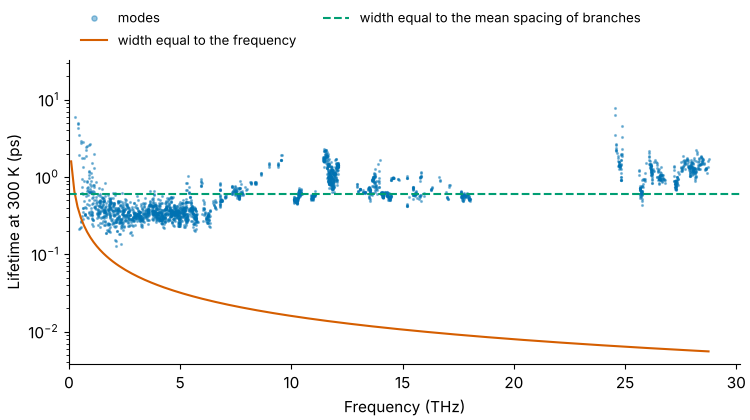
The lifetimes at 300 K of 2,500 modes of S1, picked at random from the mesh's distinct wave vectors. Modes below the dashed line overlap their neighbours, as do some above it where branches crowd. Below the solid line a mode would hardly oscillate, and 5 of those drawn lie there.

#### The conductivity

Conductivities are in W/(m K). x, y and z are the Cartesian axes in which the conventional cell's unit vectors are a = (1.000, 0.000, 0.000), b = (0.000, 1.000, 0.000), c = (−0.189, 0.000, 0.982).

| T (K) | xx | yy | zz | yz | xz | xy | Mean as particles | Mean between branches | Mean in total | Width ÷ frequency, capped at 100%, mean by heat capacity |
| --- | --- | --- | --- | --- | --- | --- | --- | --- | --- | --- |
| 50 | 0.496 | 0.691 | 0.523 | 0.000 | 0.029 | 0.000 | 0.448 | 0.122 | 0.570 | 3.2% |
| 100 | 0.355 | 0.644 | 0.472 | 0.000 | −0.002 | 0.000 | 0.247 | 0.243 | 0.490 | 5.2% |
| 150 | 0.335 | 0.670 | 0.479 | 0.000 | −0.009 | 0.000 | 0.191 | 0.303 | 0.494 | 6.8% |
| 200 | 0.334 | 0.680 | 0.489 | 0.000 | −0.012 | 0.000 | 0.162 | 0.338 | 0.501 | 8.2% |
| 300 | 0.347 | 0.671 | 0.511 | 0.000 | −0.015 | 0.000 | 0.128 | 0.382 | 0.510 | 10.9% |
| 400 | 0.364 | 0.654 | 0.529 | 0.000 | −0.017 | 0.000 | 0.106 | 0.410 | 0.516 | 13.5% |
| 500 | 0.380 | 0.639 | 0.543 | 0.000 | −0.018 | 0.000 | 0.091 | 0.430 | 0.521 | 16.2% |
| 600 | 0.395 | 0.627 | 0.554 | 0.000 | −0.019 | 0.000 | 0.079 | 0.447 | 0.525 | 18.8% |
| 750 | 0.415 | 0.615 | 0.567 | 0.000 | −0.019 | 0.000 | 0.065 | 0.467 | 0.532 | 22.5% |
| 900 | 0.433 | 0.609 | 0.578 | 0.000 | −0.019 | 0.000 | 0.056 | 0.484 | 0.540 | 26.1% |

At 300 K the principal values are 0.346, 0.512 and 0.671, and the terms between branches give 75% of the mean. From 300 to 600 K the mean goes as T to the power 0.04, where particles with a classical heat capacity would give −1. The value at 50 K hangs on few modes, and is the least sure.

With the heat capacity C, the mean conductivity gives the diffusivity κ/C, which sets how fast a change of temperature spreads, and the effusivity √(κC), which sets how much heat a surface takes up.

| T (K) | κ (W/(m K)) | C (MJ/(m³ K)) | Diffusivity (mm²/s) | Effusivity (W √s/(m² K)) |
| --- | --- | --- | --- | --- |
| 100 | 0.490 | 1.06 | 0.464 | 720 |
| 300 | 0.510 | 1.90 | 0.268 | 990 |
| 600 | 0.525 | 2.25 | 0.234 | 1090 |

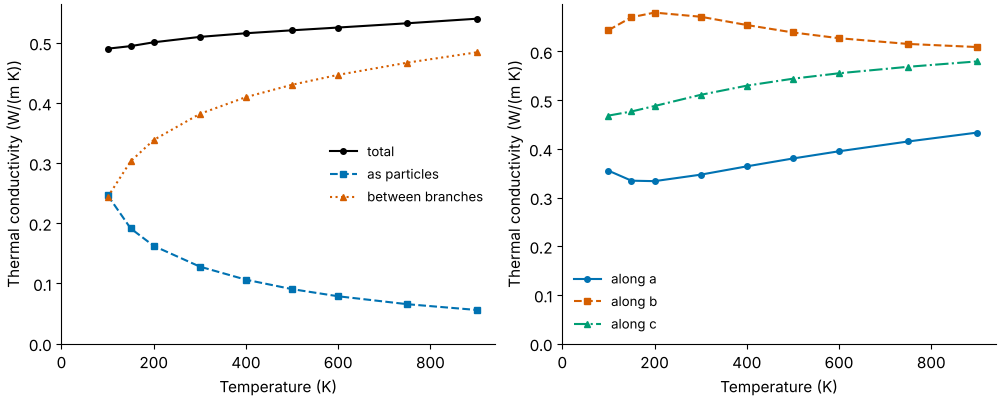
The lattice's thermal conductivity of S1, from the first run (on a mesh, with Lorentzian lines), as the mean over directions with its two parts (left), and in total along the conventional cell's axes (right).

#### Which phonons carry it

| Frequency (THz) | Particle conductivity at 300 K (mW/(m K)) |
| --- | --- |
| 0.00 to 1.44 | 50.9 |
| 1.44 to 2.88 | 8.9 |
| 2.88 to 4.31 | 6.4 |
| 4.31 to 5.75 | 6.8 |
| 5.75 to 7.19 | 4.6 |
| 7.19 to 8.63 | 5.5 |
| 8.63 to 10.07 | 14.6 |
| 10.07 to 11.51 | 0.9 |
| 11.51 to 12.94 | 1.6 |
| 12.94 to 14.38 | 3.2 |
| 14.38 to 15.82 | 9.7 |
| 15.82 to 17.26 | 8.0 |
| 17.26 to 18.70 | 0.3 |
| 18.70 to 20.13 | 0.0 |
| 20.13 to 21.57 | 0.0 |
| 21.57 to 23.01 | 0.0 |
| 23.01 to 24.45 | 0.0 |
| 24.45 to 25.89 | 1.0 |
| 25.89 to 27.33 | 1.0 |
| 27.33 to 28.76 | 4.5 |

| Mean free path up to (nm) | Share of the particle conductivity |
| --- | --- |
| 0.060 | 0.4% |
| 0.12 | 3.4% |
| 0.24 | 13.7% |
| 0.48 | 26.2% |
| 0.96 | 41.9% |
| 1.9 | 65.2% |
| 3.9 | 80.4% |
| 7.7 | 92.3% |

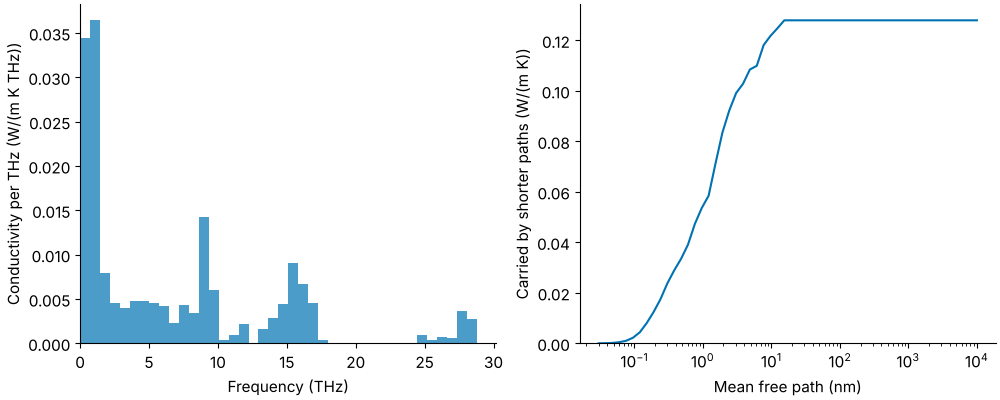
Which phonons of S1 carry the particle part of the conductivity at 300 K, by frequency (left) and accumulated over mean free path (right). Half of it comes from under 3.8 THz, and half from paths shorter than 1.4 nm.

Walls a distance L apart add a rate of about v/L to each mode. This is the mean conductivity with them, taking the terms between branches as unchanged, beside that of an isotopically pure crystal.

| T (K) | Large crystal | L = 10 nm | L = 30 nm | L = 100 nm | L = 1,000 nm | No isotopes |
| --- | --- | --- | --- | --- | --- | --- |
| 100 | 0.490 | 0.398 | 0.439 | 0.469 | 0.488 | 0.493 |
| 300 | 0.510 | 0.489 | 0.501 | 0.507 | 0.509 | 0.514 |
| 600 | 0.525 | 0.518 | 0.523 | 0.524 | 0.525 | 0.529 |

#### Convergence

At 300 K, as means over directions in W/(m K):

| Run | Wave vectors | Range of the constants (Å) | As particles | Between branches | Total |
| --- | --- | --- | --- | --- | --- |
| Main | 120 | 5.77 | 0.128 | 0.382 | 0.510 |
| Coarser mesh | 48 | 5.77 | 0.097 | 0.396 | 0.492 |
| Coarser mesh and shorter range | 48 | 4.73 | 0.092 | 0.398 | 0.490 |

The bar below also uses the test against r²SCAN+rVV10 that was made for the thermal expansion, in which the potential's harmonic forces were 1.00 times DFT's, and its anharmonic ones 1.01 times.

The runs' differences give an error bar on the mean at 300 K. Where the finer mesh gives more, what a mesh misses is taken to go as its spacing. The particle part goes as the harmonic constants to the power 3.5, over the square of the cubic ones, and the coherence roughly as the root of the harmonic ones. Scaling each set to match DFT's forces gives the last two rows.

| Source | Arithmetic | Change (W/(m K)) |
| --- | --- | --- |
| Mesh, carried on to an endless one | (0.510 − 0.492)/(∛(120/48) − 1) | 0.050 |
| Range of the constants | 0.490 − 0.492 | −0.002 |
| The potential against DFT, in the particle part | 0.128 × (1.01²/1.00^3.5 − 1) | 0.003 |
| The potential against DFT, in the coherence | 0.382 × (1/√1.00 − 1) | 0.000 |

The root of the sum of their squares is 0.050 W/(m K).

A finite mesh misses the longest sound waves, and relaxation times treat collisions that keep the crystal momentum as if they resisted the flow. Both tend to make the value too low, and leaving out four-phonon scattering and defects makes it too high.

### The polymorph's values

At 300 K the mean is 0.51 ± 0.05 W/(m K). That bar is the mean's alone, and covers the mesh and the range of the third-order constants, and the potential's difference from DFT. It doesn't cover the harmonic supercell's size, four-phonon scattering, the shift of frequencies with temperature or defects, which may matter more.

At 300 K S1 conducts 0.347, 0.671 and 0.511 W/(m K) along its conventional axes a, b and c. Half of its particle part comes from mean free paths under 1.4 nm, and grains of 30 nm would bring the mean down to 0.501 W/(m K).

A screw axis or glide plane pairs bands on the zone's faces. Where the mesh has points there, their heat can be counted as coherence, so that share may be too high and the particle part too low. The total is hardly affected, but the figures for grains and free paths rest on the particle part. In S1 the modes' widths at 300 K average 11% of their frequencies, counting none as over 100%, and modes wider than their frequency hold 0.1% of the heat capacity. The theory takes the widths to be small, so the value is far rougher than its bar. With the force constants interpolated between the supercell's own wave vectors, S1 has imaginary modes down to 0.07i THz, which are left out of any sum that meets them. At q = (0, 0, 1/8) in the conventional cell's reciprocal axes, interpolation gives 0.07i THz, and a supercell that holds that wave vector gives 0.12 THz. So that mode is an artefact of the interpolation. In S1 41% of the rms force at 300 K isn't harmonic, so its values at that temperature and above are rough. No separate long-range electric term is added to the phonons, so the splitting of longitudinal from transverse optical modes is missing at Γ and rough near it. The values are for a perfect crystal, and assume that the phase survives at each temperature.

The terms between branches here have Lorentzian lines, which overstate the pairs of modes that lie far apart in frequency. A rough test took the modes as damped oscillators instead, with 16 wave vectors, a small supercell and the widths found before. At 300 K it lowers the mean conductivity of S1 by 14%, or 19% in the worst direction. So the values with Lorentzians are probably too high by about that much, which their bars don't cover.

Further known sources of error: the Lorentzian lines, which overstate the terms between branches.

## Powder patterns and thermal motion of polymorph S1

DFT here is VASP in r²SCAN+rVV10.

The phonons here are calculated in the learned interatomic potential that was used for the structure search.

A powder pattern is how a laboratory would recognise the phase. The lines' places follow from the cell by Bragg's law, λ = 2d sin θ, and their strengths from the structure factor F = Σ f·exp(−2π² g·U·g)·exp(2πi g·r), summed over the atoms. Here g is the reciprocal vector of length 1/d, r an atom's place, U its tensor of mean square displacements, and f its scattering strength. For X-rays f starts at the atomic number and falls with sin θ/λ, and for neutrons it's a fixed length, which doesn't grow with the atomic number. Both come from standard tables for neutral, natural atoms. The wavelength is set to λ = 1.5406 Å (copper Kα₁) throughout.

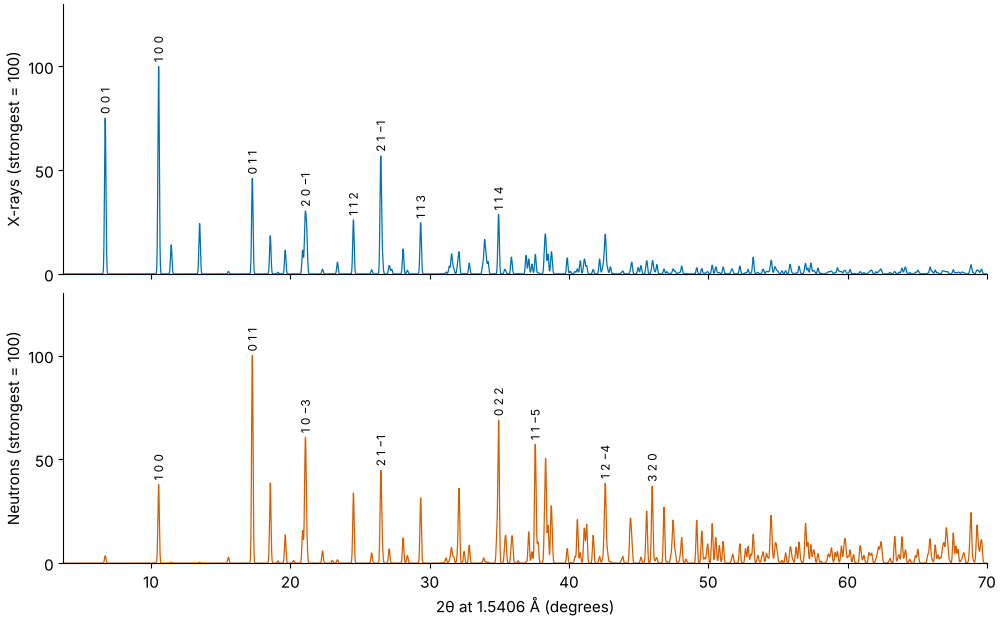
The calculated powder pattern of S1, for X-rays (top) and neutrons (bottom). Lines are given a full width of 0.12°, and some strong peaks are labelled, in the conventional cell of S1, by the reflection that adds the most at their top.

### Polymorph S1

DFT's static cell, in P2_1, has a = 8.398, b = 5.570 and c = 13.113 Å, with α = 90.0°, β = 100.3° and γ = 90.0°. The thermal strain comes from the learned potential's phonons in twelve strained cells. To first order it is the elastic compliance times Σ E·γ/V, where E is a mode's energy with its zero-point part, γ its Grüneisen tensor and V the volume. At 300 K that gives 1.44%, 0.01% and 1.95% along a, b and c. The cell then has a = 8.518, b = 5.570 and c = 13.368 Å, with α = 90.0°, β = 100.3° and γ = 90.0°, which is 3.4% larger in volume. The fractional coordinates are left as DFT's.

#### Thermal motion

An atom of mass m has U = Σ E·e·e*/(m·ω²), averaged over the mesh's wave vectors and summed over the branches, where E is a mode's energy with its zero-point part and e the atom's part of its eigenvector. These come from the learned potential's harmonic phonons, on a mesh of 12×8×6. A finite mesh misses a little of the longest waves' motion. At 300 K the distinct sites have the following, in Å², with B = 8π²U for the mean.

| Element and Wyckoff letter | x | y | z | Least U | Middle | Greatest | Mean U | B |
| --- | --- | --- | --- | --- | --- | --- | --- | --- |
| O a | 0.0031 | 0.1589 | 0.6812 | 0.0181 | 0.0373 | 0.0646 | 0.0400 | 3.16 |
| O a | 0.2756 | 0.6735 | 0.2512 | 0.0131 | 0.0219 | 0.0608 | 0.0319 | 2.52 |
| O a | 0.0040 | 0.1441 | 0.8839 | 0.0192 | 0.0322 | 0.0664 | 0.0392 | 3.10 |
| O a | 0.6151 | 0.6196 | 0.3094 | 0.0155 | 0.0164 | 0.0267 | 0.0195 | 1.54 |
| O a | 0.6637 | 0.0996 | 0.3390 | 0.0140 | 0.0300 | 0.0382 | 0.0274 | 2.17 |
| O a | 0.2064 | 0.2988 | 0.5112 | 0.0175 | 0.0292 | 0.0305 | 0.0257 | 2.03 |
| O a | 0.4750 | 0.8670 | 0.4469 | 0.0209 | 0.0239 | 0.0321 | 0.0256 | 2.02 |
| O a | 0.3661 | 0.2440 | 0.9090 | 0.0129 | 0.0141 | 0.0207 | 0.0159 | 1.26 |
| O a | 0.3353 | 0.7512 | 0.0309 | 0.0131 | 0.0145 | 0.0222 | 0.0166 | 1.31 |
| O a | 0.0752 | 0.0583 | 0.2210 | 0.0207 | 0.0475 | 0.1015 | 0.0566 | 4.47 |
| K a | 0.8581 | 0.3281 | 0.4914 | 0.0239 | 0.0326 | 0.1192 | 0.0586 | 4.63 |
| K a | 0.6316 | 0.7838 | 0.6485 | 0.0181 | 0.0283 | 0.0541 | 0.0335 | 2.64 |
| K a | 0.7896 | 0.3306 | 0.1903 | 0.0187 | 0.0229 | 0.0355 | 0.0257 | 2.03 |
| K a | 0.1729 | 0.2887 | 0.0575 | 0.0204 | 0.0316 | 0.0607 | 0.0375 | 2.96 |
| Cr a | 0.0818 | 0.7638 | 0.2260 | 0.0132 | 0.0235 | 0.0261 | 0.0209 | 1.65 |
| Cr a | 0.3626 | 0.3462 | 0.6042 | 0.0127 | 0.0182 | 0.0203 | 0.0171 | 1.35 |
| Pd a | 0.5002 | 0.0028 | 0.0057 | 0.0096 | 0.0126 | 0.0184 | 0.0135 | 1.07 |
| Pd a | 0.4609 | 0.7114 | 0.1769 | 0.0119 | 0.0130 | 0.0181 | 0.0143 | 1.13 |

| T (K) | Mean U of O | Mean U of K | Mean U of Cr | Mean U of Pd |
| --- | --- | --- | --- | --- |
| 0 | 0.0050 | 0.0049 | 0.0023 | 0.0015 |
| 100 | 0.0115 | 0.0138 | 0.0068 | 0.0049 |
| 200 | 0.0205 | 0.0262 | 0.0128 | 0.0094 |
| 300 | 0.0299 | 0.0388 | 0.0190 | 0.0139 |
| 400 | 0.0394 | 0.0516 | 0.0252 | 0.0185 |
| 600 | 0.0586 | 0.0771 | 0.0376 | 0.0276 |
| 900 | 0.0875 | 0.1156 | 0.0563 | 0.0414 |

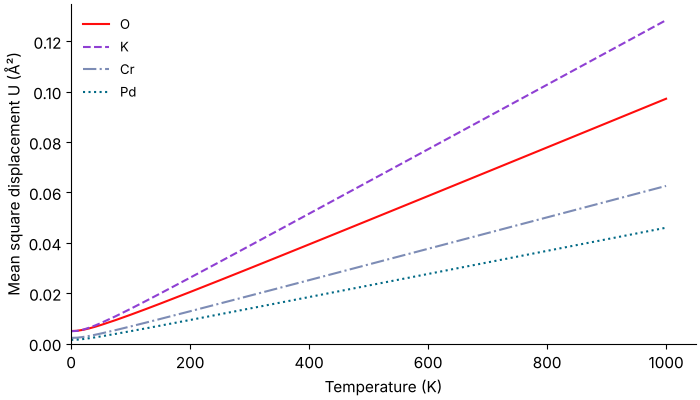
The harmonic mean square displacement along one direction in S1, averaged over directions and over each element's atoms. What remains at 0 K is zero-point motion.

#### The strongest X-ray line, worked through

For 1 0 0, d = 8.3812 Å, so 2θ = 10.55° and sin θ/λ = 0.0597 per Å. Each element's sum is over its atoms in the calculated cell of 36, and holds their phases and thermal factors.

| Element | f (electrons) | Sum, real part | Imaginary part |
| --- | --- | --- | --- |
| O | 7.72 | −0.877 | 0.000 |
| K | 17.93 | 1.309 | 0.000 |
| Cr | 23.08 | 0.442 | 0.000 |
| Pd | 44.92 | −3.926 | 0.000 |

Adding f times each sum gives |F| = 149.4 electrons. The line's strength is |F|² times the number of equivalent reflections, 2, times the Lorentz and polarisation factor (1 + cos²2θ)/(sin²θ·cos θ) = 233.8. Neutrons have the same form without the factor 1 + cos²2θ.

#### Lines

From 2θ = 3.1° to 70°, 259 distinct reflections reach 1% of the strongest for X-rays or for neutrons. These are the 150 strongest. Reflections that overlap are listed apart.

| h k l | d (Å) | 2θ (°) | Equivalents | X-ray F (electrons) | X-ray strength (strongest = 100) | Neutron F (fm) | Neutron strength (strongest = 100) |
| --- | --- | --- | --- | --- | --- | --- | --- |
| 0 0 1 | 13.1528 | 6.71 | 2 | 82.2 | 75.0 | 4.3 | 3.6 |
| 1 0 0 | 8.3812 | 10.55 | 2 | 149.4 | 100.0 | 21.9 | 37.9 |
| 1 0 −1 | 7.7213 | 11.45 | 2 | 60.8 | 14.0 | 2.3 | 0.4 |
| 1 0 1 | 6.5569 | 13.49 | 2 | 92.9 | 23.4 | 2.8 | 0.4 |
| 0 1 1 | 5.1292 | 17.27 | 4 | 118.3 | 45.9 | 40.9 | 100.0 |
| 1 0 2 | 4.7758 | 18.56 | 2 | 113.9 | 18.4 | 38.6 | 38.6 |
| 1 1 −1 | 4.5174 | 19.64 | 4 | 67.4 | 11.5 | 17.1 | 13.6 |
| 0 1 2 | 4.2505 | 20.88 | 4 | 66.2 | 9.7 | 18.4 | 13.9 |
| 2 0 −1 | 4.2168 | 21.05 | 2 | 129.4 | 18.3 | 37.6 | 28.7 |
| 1 0 −3 | 4.2059 | 21.11 | 2 | 114.5 | 14.2 | 44.3 | 39.6 |
| 2 0 0 | 4.1906 | 21.18 | 2 | 127.2 | 17.4 | 20.7 | 8.6 |
| 1 1 −2 | 3.9809 | 22.31 | 4 | 33.7 | 2.2 | 12.8 | 6.0 |
| 2 0 1 | 3.8012 | 23.38 | 2 | 80.5 | 5.7 | 10.0 | 1.7 |
| 1 1 2 | 3.6256 | 24.53 | 4 | 122.5 | 23.8 | 32.3 | 31.5 |
| 0 1 3 | 3.4451 | 25.84 | 4 | 37.9 | 2.0 | 13.4 | 4.9 |
| 2 1 −1 | 3.3621 | 26.49 | 4 | 200.1 | 54.1 | 37.6 | 36.8 |
| 1 1 −3 | 3.3565 | 26.53 | 4 | 42.6 | 2.4 | 19.0 | 9.4 |
| 2 1 0 | 3.3488 | 26.60 | 4 | 82.2 | 9.1 | 16.5 | 7.0 |
| 0 0 4 | 3.2882 | 27.10 | 2 | 77.1 | 3.8 | 23.4 | 6.8 |
| 2 1 −2 | 3.1731 | 28.10 | 4 | 100.4 | 12.0 | 22.8 | 12.1 |
| 2 1 1 | 3.1398 | 28.40 | 4 | 39.4 | 1.8 | 12.7 | 3.7 |
| 1 1 3 | 3.0398 | 29.36 | 4 | 150.7 | 24.7 | 38.3 | 31.4 |
| 0 1 4 | 2.8316 | 31.57 | 4 | 95.0 | 8.4 | 18.4 | 6.3 |
| 3 0 0 | 2.7937 | 32.01 | 2 | 95.4 | 4.1 | 22.2 | 4.5 |
| 0 2 0 | 2.7851 | 32.11 | 2 | 150.0 | 10.1 | 62.6 | 35.5 |
| 3 0 −2 | 2.7546 | 32.48 | 2 | 23.9 | 0.2 | 25.2 | 5.6 |
| 0 2 1 | 2.7247 | 32.84 | 4 | 77.9 | 5.2 | 22.3 | 8.6 |
| 1 0 −5 | 2.6488 | 33.81 | 2 | 99.8 | 4.0 | 6.1 | 0.3 |
| 3 0 1 | 2.6386 | 33.95 | 2 | 194.8 | 15.1 | 0.7 | 0.0 |
| 0 0 5 | 2.6306 | 34.05 | 2 | 142.6 | 8.0 | 8.8 | 0.6 |
| 1 2 −1 | 2.6199 | 34.20 | 4 | 86.6 | 5.9 | 5.0 | 0.4 |
| 3 0 −3 | 2.5738 | 34.83 | 2 | 11.4 | 0.0 | 41.6 | 13.4 |
| 1 1 4 | 2.5656 | 34.94 | 4 | 137.0 | 14.0 | 38.1 | 22.5 |
| 0 2 2 | 2.5646 | 34.96 | 4 | 128.4 | 12.3 | 53.1 | 43.5 |
| 2 1 −4 | 2.5342 | 35.39 | 4 | 51.8 | 1.9 | 21.0 | 6.6 |
| 3 1 −1 | 2.5286 | 35.47 | 4 | 33.7 | 0.8 | 27.1 | 11.0 |
| 1 2 −2 | 2.5017 | 35.87 | 4 | 104.8 | 7.7 | 21.0 | 6.5 |
| 3 1 0 | 2.4973 | 35.93 | 4 | 33.5 | 0.8 | 22.3 | 7.3 |
| 2 0 −5 | 2.4324 | 36.93 | 2 | 164.6 | 8.9 | 8.9 | 0.6 |
| 3 0 2 | 2.4204 | 37.12 | 2 | 148.4 | 7.2 | 46.6 | 15.1 |
| 1 2 2 | 2.4059 | 37.35 | 4 | 86.0 | 4.8 | 20.0 | 5.5 |
| 1 1 −5 | 2.3921 | 37.57 | 4 | 23.9 | 0.4 | 49.4 | 33.0 |
| 1 0 5 | 2.3907 | 37.59 | 2 | 168.5 | 9.0 | 54.2 | 19.9 |
| 2 0 4 | 2.3879 | 37.64 | 2 | 1.8 | 0.0 | 38.2 | 9.9 |
| 0 1 5 | 2.3787 | 37.79 | 4 | 31.1 | 0.6 | 26.6 | 9.5 |
| 0 2 3 | 2.3509 | 38.25 | 4 | 133.7 | 10.9 | 36.4 | 17.4 |
| 3 0 −4 | 2.3460 | 38.34 | 2 | 223.4 | 15.2 | 82.9 | 45.0 |
| 3 1 −3 | 2.3364 | 38.50 | 4 | 124.8 | 9.4 | 37.2 | 17.9 |
| 2 2 −1 | 2.3240 | 38.71 | 4 | 74.4 | 3.3 | 39.1 | 19.6 |
| 1 2 −3 | 2.3221 | 38.75 | 4 | 96.1 | 5.5 | 16.9 | 3.6 |
| 2 2 0 | 2.3196 | 38.79 | 4 | 78.3 | 3.6 | 29.2 | 10.9 |
| 2 2 −2 | 2.2587 | 39.88 | 4 | 117.8 | 7.7 | 24.0 | 7.0 |
| 3 1 2 | 2.2199 | 40.61 | 4 | 16.9 | 0.2 | 41.8 | 20.6 |
| 1 2 3 | 2.2091 | 40.81 | 4 | 109.6 | 6.3 | 20.8 | 5.0 |
| 2 1 4 | 2.1947 | 41.09 | 4 | 76.1 | 3.0 | 33.6 | 13.0 |
| 0 0 6 | 2.1921 | 41.14 | 2 | 128.8 | 4.3 | 30.3 | 5.3 |
| 3 0 3 | 2.1856 | 41.27 | 2 | 121.8 | 3.8 | 56.8 | 18.4 |
| 3 1 −4 | 2.1621 | 41.74 | 4 | 65.5 | 2.2 | 34.5 | 13.4 |
| 2 2 −3 | 2.1397 | 42.20 | 4 | 121.2 | 7.2 | 17.2 | 3.3 |
| 2 2 2 | 2.1226 | 42.56 | 4 | 129.2 | 8.0 | 38.5 | 16.1 |
| 1 2 −4 | 2.1192 | 42.63 | 4 | 178.2 | 15.2 | 53.5 | 30.9 |
| 3 0 −5 | 2.1129 | 42.76 | 2 | 110.1 | 2.9 | 32.5 | 5.7 |
| 0 1 6 | 2.0399 | 44.37 | 4 | 21.5 | 0.2 | 29.1 | 8.6 |
| 4 0 −3 | 2.0375 | 44.43 | 2 | 76.5 | 1.3 | 53.4 | 14.3 |
| 1 0 6 | 2.0337 | 44.52 | 2 | 150.7 | 4.9 | 40.3 | 8.1 |
| 1 2 4 | 2.0056 | 45.17 | 4 | 97.6 | 4.0 | 17.1 | 2.8 |
| 2 2 −4 | 1.9905 | 45.54 | 4 | 63.5 | 1.7 | 25.7 | 6.4 |
| 4 1 −1 | 1.9888 | 45.57 | 4 | 49.4 | 1.0 | 27.4 | 7.2 |
| 3 2 −1 | 1.9877 | 45.60 | 4 | 105.6 | 4.6 | 39.1 | 14.7 |
| 3 2 0 | 1.9724 | 45.98 | 4 | 35.8 | 0.5 | 53.4 | 27.1 |
| 4 1 −2 | 1.9719 | 45.99 | 4 | 18.5 | 0.1 | 24.0 | 5.5 |
| 2 2 3 | 1.9713 | 46.00 | 4 | 117.4 | 5.6 | 22.7 | 4.9 |
| 3 2 −2 | 1.9585 | 46.32 | 4 | 105.3 | 4.4 | 13.9 | 1.8 |
| 2 1 5 | 1.9385 | 46.83 | 4 | 77.4 | 2.3 | 54.2 | 27.0 |
| 3 2 1 | 1.9155 | 47.42 | 4 | 20.6 | 0.2 | 25.5 | 5.8 |
| 4 1 −3 | 1.9135 | 47.48 | 4 | 73.1 | 2.0 | 33.3 | 9.9 |
| 0 2 5 | 1.9124 | 47.51 | 4 | 28.2 | 0.3 | 30.0 | 8.1 |
| 1 0 −7 | 1.9077 | 47.63 | 2 | 84.7 | 1.3 | 33.1 | 4.9 |
| 3 2 −3 | 1.8902 | 48.10 | 4 | 101.8 | 3.8 | 36.8 | 11.9 |
| 3 1 4 | 1.8514 | 49.17 | 4 | 92.8 | 3.0 | 49.4 | 20.6 |
| 0 3 1 | 1.8385 | 49.54 | 4 | 87.2 | 2.6 | 42.9 | 15.3 |
| 4 1 −4 | 1.8239 | 49.96 | 4 | 53.4 | 1.0 | 32.1 | 8.5 |
| 2 2 4 | 1.8128 | 50.29 | 4 | 100.8 | 3.4 | 42.9 | 15.0 |
| 1 1 −7 | 1.8048 | 50.53 | 4 | 68.4 | 1.5 | 28.8 | 6.7 |
| 4 0 −5 | 1.8036 | 50.57 | 2 | 108.7 | 1.9 | 33.2 | 4.4 |
| 3 1 −6 | 1.7958 | 50.80 | 4 | 36.2 | 0.4 | 30.9 | 7.6 |
| 0 3 2 | 1.7869 | 51.07 | 4 | 98.6 | 3.1 | 33.5 | 8.9 |
| 2 1 −7 | 1.7487 | 52.27 | 4 | 111.6 | 3.8 | 35.0 | 9.3 |
| 1 2 −6 | 1.7361 | 52.68 | 4 | 47.0 | 0.7 | 30.5 | 7.0 |
| 1 3 2 | 1.7306 | 52.86 | 4 | 85.7 | 2.2 | 32.8 | 8.1 |
| 2 1 6 | 1.7247 | 53.06 | 4 | 28.2 | 0.2 | 22.9 | 3.9 |
| 3 2 3 | 1.7194 | 53.23 | 4 | 166.1 | 8.0 | 43.0 | 13.7 |
| 1 3 −3 | 1.6986 | 53.94 | 4 | 4.8 | 0.0 | 22.5 | 3.7 |
| 4 2 −1 | 1.6915 | 54.18 | 4 | 64.8 | 1.2 | 25.2 | 4.6 |
| 3 2 −5 | 1.6833 | 54.47 | 4 | 69.0 | 1.3 | 40.0 | 11.4 |
| 3 1 5 | 1.6819 | 54.52 | 4 | 87.8 | 2.1 | 29.4 | 6.2 |
| 4 2 −2 | 1.6810 | 54.55 | 4 | 121.7 | 4.1 | 40.3 | 11.6 |
| 2 3 −2 | 1.6733 | 54.82 | 4 | 67.7 | 1.2 | 29.5 | 6.2 |
| 1 0 −8 | 1.6708 | 54.91 | 2 | 11.5 | 0.0 | 32.4 | 3.7 |
| 1 3 3 | 1.6528 | 55.56 | 4 | 76.8 | 1.6 | 26.7 | 5.0 |
| 4 2 −3 | 1.6444 | 55.86 | 4 | 127.0 | 4.2 | 27.3 | 5.1 |
| 1 2 6 | 1.6424 | 55.94 | 4 | 66.5 | 1.1 | 27.7 | 5.2 |
| 2 0 −8 | 1.6330 | 56.29 | 2 | 15.8 | 0.0 | 33.3 | 3.8 |
| 5 0 1 | 1.6267 | 56.53 | 2 | 136.6 | 2.4 | 48.2 | 7.8 |
| 5 0 −4 | 1.6148 | 56.98 | 2 | 184.0 | 4.2 | 57.5 | 11.0 |
| 1 3 −4 | 1.6141 | 57.01 | 4 | 44.0 | 0.5 | 34.0 | 7.7 |
| 2 0 7 | 1.6104 | 57.15 | 2 | 151.4 | 2.8 | 54.6 | 9.9 |
| 5 1 0 | 1.6051 | 57.36 | 4 | 107.0 | 2.8 | 30.6 | 6.2 |
| 1 1 −8 | 1.6003 | 57.55 | 4 | 58.4 | 0.8 | 24.8 | 4.0 |
| 5 1 −3 | 1.5982 | 57.63 | 4 | 64.9 | 1.0 | 24.3 | 3.9 |
| 3 0 6 | 1.5919 | 57.88 | 2 | 153.8 | 2.8 | 37.7 | 4.6 |
| 3 2 −6 | 1.5679 | 58.85 | 4 | 53.4 | 0.7 | 29.4 | 5.5 |
| 5 1 1 | 1.5615 | 59.12 | 4 | 36.9 | 0.3 | 28.1 | 5.0 |
| 0 2 7 | 1.5576 | 59.28 | 4 | 109.9 | 2.7 | 30.0 | 5.6 |
| 5 1 −4 | 1.5509 | 59.56 | 4 | 72.8 | 1.2 | 36.6 | 8.3 |
| 2 3 3 | 1.5458 | 59.78 | 4 | 38.9 | 0.3 | 24.9 | 3.8 |
| 5 0 −5 | 1.5443 | 59.84 | 2 | 102.5 | 1.2 | 51.1 | 8.1 |
| 2 2 −7 | 1.5363 | 60.19 | 4 | 98.6 | 2.1 | 32.2 | 6.3 |
| 3 1 6 | 1.5306 | 60.43 | 4 | 33.4 | 0.2 | 26.1 | 4.1 |
| 2 2 6 | 1.5199 | 60.90 | 4 | 70.3 | 1.1 | 33.2 | 6.6 |
| 3 3 −3 | 1.5058 | 61.53 | 4 | 57.5 | 0.7 | 28.2 | 4.7 |
| 5 1 2 | 1.5013 | 61.74 | 4 | 88.6 | 1.6 | 27.5 | 4.5 |
| 1 2 7 | 1.4922 | 62.16 | 4 | 25.7 | 0.1 | 26.0 | 3.9 |
| 3 2 5 | 1.4904 | 62.24 | 4 | 73.3 | 1.1 | 33.0 | 6.3 |
| 5 1 −5 | 1.4881 | 62.35 | 4 | 80.0 | 1.3 | 26.2 | 4.0 |
| 4 1 −7 | 1.4867 | 62.41 | 4 | 84.4 | 1.4 | 32.6 | 6.1 |
| 1 3 5 | 1.4664 | 63.38 | 4 | 71.9 | 1.0 | 34.5 | 6.8 |
| 2 3 4 | 1.4658 | 63.41 | 4 | 35.0 | 0.2 | 34.6 | 6.8 |
| 3 3 −4 | 1.4559 | 63.89 | 4 | 74.0 | 1.1 | 29.1 | 4.7 |
| 3 2 −7 | 1.4553 | 63.92 | 4 | 97.0 | 1.8 | 39.0 | 8.5 |
| 5 2 −2 | 1.4502 | 64.17 | 4 | 123.6 | 2.9 | 32.1 | 5.7 |
| 1 2 −8 | 1.4327 | 65.05 | 4 | 89.1 | 1.5 | 31.9 | 5.6 |
| 6 0 −2 | 1.4189 | 65.76 | 2 | 61.5 | 0.3 | 37.6 | 3.8 |
| 2 1 −9 | 1.4156 | 65.93 | 4 | 78.1 | 1.1 | 35.7 | 6.8 |
| 2 2 −8 | 1.4087 | 66.30 | 4 | 103.6 | 1.9 | 40.6 | 8.8 |
| 4 3 −1 | 1.3994 | 66.80 | 4 | 66.9 | 0.8 | 27.0 | 3.8 |
| 6 0 0 | 1.3969 | 66.93 | 2 | 82.3 | 0.6 | 45.9 | 5.5 |
| 2 2 7 | 1.3941 | 67.08 | 4 | 36.8 | 0.2 | 41.2 | 8.9 |
| 4 3 −2 | 1.3934 | 67.12 | 4 | 24.1 | 0.1 | 34.3 | 6.2 |
| 2 3 −6 | 1.3919 | 67.21 | 4 | 53.6 | 0.5 | 31.3 | 5.1 |
| 0 4 1 | 1.3848 | 67.59 | 4 | 109.4 | 2.0 | 53.0 | 14.5 |
| 2 3 5 | 1.3815 | 67.78 | 4 | 64.5 | 0.7 | 37.5 | 7.3 |
| 4 1 −8 | 1.3786 | 67.94 | 4 | 50.6 | 0.4 | 31.8 | 5.2 |
| 6 0 1 | 1.3637 | 68.79 | 2 | 119.9 | 1.2 | 53.9 | 7.4 |
| 0 4 2 | 1.3624 | 68.86 | 4 | 45.2 | 0.3 | 28.4 | 4.1 |
| 1 4 1 | 1.3622 | 68.87 | 4 | 124.8 | 2.6 | 59.1 | 17.6 |
| 6 1 0 | 1.3549 | 69.29 | 4 | 92.9 | 1.4 | 55.5 | 15.4 |
| 1 4 −2 | 1.3527 | 69.43 | 4 | 64.9 | 0.7 | 30.1 | 4.5 |
| 5 2 −5 | 1.3506 | 69.55 | 4 | 54.3 | 0.5 | 36.5 | 6.6 |
| 3 3 4 | 1.3489 | 69.65 | 4 | 56.6 | 0.5 | 34.9 | 6.0 |

### Limits

As a test, six supercells were drawn from the harmonic phonons' own distribution of displacements, with zero-point motion. This is the rms force that the harmonic constants miss in them, as a share of the whole, at the first of 100, 300 and 600 K where it passes 40%. The test's supercell is smaller than the phonons', and has harmonic constants of its own. A large share need not shift an element's mean frequency much.

| T (K) | All atoms of S1 | O | K | Cr | Pd |
| --- | --- | --- | --- | --- | --- |
| 300 | 41% | 48% | 64% | 30% | 22% |

Texture, absorption, anomalous scattering and diffuse scattering are left out. With the force constants interpolated between the supercell's own wave vectors, S1 has imaginary modes down to 0.07i THz, which are left out of any sum that meets them. At q = (0, 0, 1/8) in the conventional cell's reciprocal axes, interpolation gives 0.07i THz, and a supercell that holds that wave vector gives 0.12 THz. So that mode is an artefact of the interpolation. In S1 41% of the rms force at 300 K isn't harmonic, so its values at that temperature and above are rough. No separate long-range electric term is added to the phonons, so the splitting of longitudinal from transverse optical modes is missing at Γ and rough near it.

## Local structure and the atoms' vibrations of polymorph S1

The phonons here are calculated in the learned interatomic potential that was used for the structure search.

Total scattering and X-ray absorption fine structure see distances between atoms, blurred by vibration. Neighbours tend to move together, so the blur is less than their separate motions would give. For two atoms joined by the unit vector d, the mean square relative displacement is σ² = d·U₁·d + d·U₂·d − 2⟨(d·u₁)(d·u₂)⟩, where U is an atom's own mean square displacement and the last term is summed over all the phonons with their phases.

### Polymorph S1

The phonons are the learned potential's, from a supercell of 2556 atoms and a mesh of 12×8×6 wave vectors. Distances are those of its static structure, with no thermal expansion.

#### Near contacts

Each row is a set of contacts that symmetry makes equal, in the first shell of its two elements. Two elements are listed if their shortest distance is within 1.25 times the larger of their nearest-neighbour distances. A shell ends at the widest gap in their distances that begins within 1.35 times the shortest. σ² is in Å². The last column is the share of the two atoms' separate motion at 300 K that their moving together removes.

| Pair | Length (Å) | In the primitive cell | σ² at 20 K | σ² at 100 K | σ² at 200 K | σ² at 300 K | σ² at 450 K | σ² at 600 K | Correlation |
| --- | --- | --- | --- | --- | --- | --- | --- | --- | --- |
| K–O | 2.567 | 2 | 0.0051 | 0.0061 | 0.0086 | 0.0116 | 0.0165 | 0.0215 | 75% |
| K–O | 2.593 | 2 | 0.0053 | 0.0063 | 0.0093 | 0.0127 | 0.0182 | 0.0238 | 80% |
| K–O | 2.673 | 2 | 0.0069 | 0.0090 | 0.0139 | 0.0196 | 0.0284 | 0.0374 | 78% |
| K–O | 2.677 | 2 | 0.0066 | 0.0079 | 0.0117 | 0.0162 | 0.0234 | 0.0308 | 71% |
| K–O | 2.678 | 2 | 0.0069 | 0.0084 | 0.0127 | 0.0176 | 0.0255 | 0.0335 | 72% |
| K–O | 2.707 | 2 | 0.0072 | 0.0097 | 0.0154 | 0.0218 | 0.0318 | 0.0419 | 76% |
| K–O | 2.722 | 2 | 0.0070 | 0.0090 | 0.0138 | 0.0193 | 0.0280 | 0.0369 | 59% |
| K–O | 2.730 | 2 | 0.0072 | 0.0091 | 0.0139 | 0.0195 | 0.0283 | 0.0373 | 64% |
| K–O | 2.736 | 2 | 0.0077 | 0.0098 | 0.0154 | 0.0217 | 0.0316 | 0.0416 | 65% |
| K–O | 2.743 | 2 | 0.0064 | 0.0090 | 0.0146 | 0.0207 | 0.0302 | 0.0399 | 53% |
| K–O | 2.751 | 2 | 0.0059 | 0.0087 | 0.0139 | 0.0196 | 0.0285 | 0.0376 | 53% |
| K–O | 2.753 | 2 | 0.0082 | 0.0122 | 0.0203 | 0.0291 | 0.0427 | 0.0565 | 72% |
| K–O | 2.761 | 2 | 0.0084 | 0.0122 | 0.0202 | 0.0289 | 0.0423 | 0.0560 | 57% |
| K–O | 2.765 | 2 | 0.0080 | 0.0112 | 0.0182 | 0.0259 | 0.0378 | 0.0500 | 60% |
| K–O | 2.824 | 2 | 0.0066 | 0.0099 | 0.0163 | 0.0231 | 0.0338 | 0.0446 | 36% |
| K–O | 2.838 | 2 | 0.0073 | 0.0114 | 0.0193 | 0.0277 | 0.0407 | 0.0539 | 40% |
| K–O | 2.842 | 2 | 0.0089 | 0.0147 | 0.0254 | 0.0368 | 0.0542 | 0.0718 | 35% |
| K–O | 2.877 | 2 | 0.0099 | 0.0162 | 0.0280 | 0.0406 | 0.0600 | 0.0795 | 44% |
| K–O | 2.902 | 2 | 0.0082 | 0.0161 | 0.0285 | 0.0414 | 0.0612 | 0.0812 | 27% |
| K–O | 2.910 | 2 | 0.0112 | 0.0251 | 0.0464 | 0.0684 | 0.1017 | 0.1351 | 27% |
| K–O | 2.944 | 2 | 0.0101 | 0.0177 | 0.0310 | 0.0452 | 0.0668 | 0.0886 | 30% |
| K–O | 2.947 | 2 | 0.0075 | 0.0123 | 0.0209 | 0.0301 | 0.0443 | 0.0586 | 39% |
| K–O | 2.975 | 2 | 0.0105 | 0.0191 | 0.0338 | 0.0493 | 0.0730 | 0.0969 | 13% |
| K–O | 3.034 | 2 | 0.0155 | 0.0363 | 0.0681 | 0.1008 | 0.1503 | 0.2000 | 20% |
| K–O | 3.090 | 2 | 0.0150 | 0.0440 | 0.0848 | 0.1261 | 0.1883 | 0.2506 | −7% |
| K–O | 3.266 | 2 | 0.0152 | 0.0363 | 0.0680 | 0.1006 | 0.1499 | 0.1994 | −13% |
| K–O | 3.313 | 2 | 0.0094 | 0.0193 | 0.0348 | 0.0509 | 0.0754 | 0.1000 | 7% |
| K–O | 3.399 | 2 | 0.0101 | 0.0225 | 0.0411 | 0.0604 | 0.0896 | 0.1191 | 7% |
| K–O | 3.419 | 2 | 0.0178 | 0.0577 | 0.1121 | 0.1670 | 0.2496 | 0.3324 | −28% |
| K–O | 3.463 | 2 | 0.0133 | 0.0291 | 0.0537 | 0.0792 | 0.1178 | 0.1566 | −2% |
| Cr–O | 1.633 | 2 | 0.0015 | 0.0015 | 0.0015 | 0.0016 | 0.0017 | 0.0020 | 97% |
| Cr–O | 1.635 | 2 | 0.0015 | 0.0015 | 0.0015 | 0.0016 | 0.0017 | 0.0019 | 95% |
| Cr–O | 1.637 | 2 | 0.0015 | 0.0015 | 0.0016 | 0.0016 | 0.0018 | 0.0020 | 96% |
| Cr–O | 1.639 | 2 | 0.0015 | 0.0015 | 0.0015 | 0.0016 | 0.0017 | 0.0019 | 97% |
| Cr–O | 1.648 | 2 | 0.0015 | 0.0016 | 0.0016 | 0.0016 | 0.0018 | 0.0020 | 96% |
| Cr–O | 1.655 | 2 | 0.0016 | 0.0016 | 0.0016 | 0.0017 | 0.0018 | 0.0021 | 96% |
| Cr–O | 1.688 | 2 | 0.0017 | 0.0017 | 0.0017 | 0.0018 | 0.0020 | 0.0023 | 93% |
| Cr–O | 1.688 | 2 | 0.0017 | 0.0017 | 0.0017 | 0.0018 | 0.0020 | 0.0023 | 94% |
| Pd–O | 1.996 | 2 | 0.0024 | 0.0024 | 0.0026 | 0.0029 | 0.0037 | 0.0046 | 92% |
| Pd–O | 1.998 | 2 | 0.0022 | 0.0023 | 0.0026 | 0.0031 | 0.0039 | 0.0049 | 91% |
| Pd–O | 2.015 | 2 | 0.0025 | 0.0026 | 0.0028 | 0.0032 | 0.0041 | 0.0051 | 90% |
| Pd–O | 2.029 | 2 | 0.0025 | 0.0025 | 0.0027 | 0.0032 | 0.0041 | 0.0051 | 87% |
| Pd–O | 2.032 | 2 | 0.0025 | 0.0026 | 0.0028 | 0.0032 | 0.0041 | 0.0052 | 88% |
| Pd–O | 2.037 | 2 | 0.0026 | 0.0027 | 0.0029 | 0.0035 | 0.0045 | 0.0056 | 87% |
| Pd–O | 2.048 | 2 | 0.0027 | 0.0028 | 0.0032 | 0.0039 | 0.0051 | 0.0064 | 88% |
| Pd–O | 2.060 | 2 | 0.0028 | 0.0028 | 0.0031 | 0.0037 | 0.0049 | 0.0062 | 87% |

Where a shell is narrow, a measurement sees its thermal σ² and the static variance of its lengths added together. By kind, and split at any gap of over 0.2 Å, these are:

| Pair | Contacts in the primitive cell | Mean length (Å) | Static variance (Å²) | Thermal σ² at 20 K (Å²) | At 300 K | Range of lengths (Å) | Range of σ² at 300 K |
| --- | --- | --- | --- | --- | --- | --- | --- |
| K–O | 60 | 2.897 | 0.0601 | 0.0091 | 0.0444 | 2.567 to 3.463 | 0.0116 to 0.1670 |
| Cr–O | 16 | 1.653 | 0.0005 | 0.0016 | 0.0016 | 1.633 to 1.688 | 0.0016 to 0.0018 |
| Pd–O | 16 | 2.027 | 0.0005 | 0.0025 | 0.0033 | 1.996 to 2.060 | 0.0029 to 0.0039 |

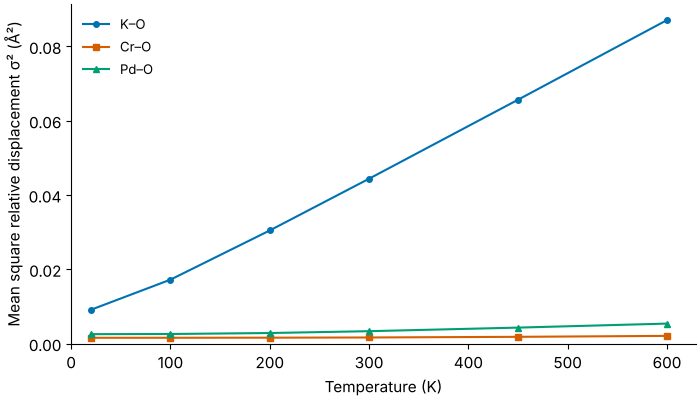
The mean σ² of each kind of near contact in S1. A stiff bond has a small value that rises slowly.

#### Pair distribution

Every pair within 13.5 Å adds a Gaussian of variance σ² at its distance. With ρᵢⱼ(r) the pairs of two elements per Å and per atom, each counted from both of its atoms, ρ the atoms per Å³ and w an element's weight, G(r) = Σ wᵢ·wⱼ·ρᵢⱼ(r)/(⟨w⟩²·r) − 4πr·ρ. Here ρ = 1/16.997. For X-rays w is taken as the atomic number, and for neutrons it is the natural element's scattering length in pymatgen's table. At 300 K, in 1/Å²:

| r (Å) | X-rays | neutrons |
| --- | --- | --- |
| 1.20 | −0.89 | −0.89 |
| 1.30 | −0.96 | −0.96 |
| 1.40 | −1.04 | −1.04 |
| 1.50 | −1.10 | −1.10 |
| 1.60 | 0.66 | 0.92 |
| 1.70 | 0.55 | 0.81 |
| 1.80 | −1.30 | −1.30 |
| 1.90 | −0.93 | −0.95 |
| 2.00 | 2.14 | 2.02 |
| 2.10 | 0.26 | 0.20 |
| 2.20 | −1.54 | −1.54 |
| 2.30 | −1.66 | −1.64 |
| 2.40 | −1.59 | −1.38 |
| 2.50 | −1.28 | −0.67 |
| 2.60 | −0.40 | 1.14 |
| 2.70 | 2.92 | 3.57 |
| 2.80 | 4.11 | 2.13 |
| 2.90 | 0.04 | 0.15 |
| 3.00 | −0.97 | −0.31 |
| 3.10 | −0.54 | −0.39 |
| 3.20 | −0.15 | −0.38 |
| 3.30 | 0.61 | −0.35 |
| 3.40 | 1.14 | −0.41 |
| 3.50 | 0.54 | −0.59 |
| 3.60 | −0.07 | −0.68 |
| 3.70 | −0.42 | −0.69 |
| 3.80 | −0.60 | −0.68 |
| 3.90 | −0.62 | −0.52 |
| 4.00 | −0.52 | −0.07 |
| 4.10 | −0.43 | −0.02 |
| 4.20 | −0.37 | −0.23 |
| 4.30 | −0.12 | 0.02 |
| 4.40 | 0.20 | 0.37 |
| 4.50 | 0.48 | 0.44 |
| 4.60 | 0.36 | 0.12 |
| 4.70 | −0.18 | −0.32 |
| 4.80 | −0.43 | −0.43 |
| 4.90 | −0.14 | −0.23 |
| 5.00 | 0.38 | 0.02 |
| 5.10 | 0.47 | 0.16 |
| 5.20 | 0.22 | 0.24 |
| 5.30 | 0.10 | 0.35 |
| 5.40 | 0.58 | 0.62 |
| 5.50 | 1.81 | 1.03 |
| 5.60 | 1.69 | 1.04 |
| 5.70 | 0.24 | 0.60 |
| 5.80 | −0.73 | 0.12 |
| 5.90 | −1.17 | −0.21 |
| 6.00 | −1.27 | −0.31 |
| 6.10 | −1.18 | −0.25 |
| 6.20 | −1.03 | −0.15 |
| 6.30 | −0.87 | −0.09 |
| 6.40 | −0.75 | −0.11 |
| 6.50 | −0.61 | −0.14 |
| 6.60 | −0.30 | −0.12 |
| 6.70 | 0.12 | −0.16 |
| 6.80 | 0.53 | −0.21 |
| 6.90 | 0.82 | −0.14 |
| 7.00 | 0.96 | 0.06 |
| 7.10 | 0.82 | 0.18 |
| 7.20 | 0.35 | 0.08 |
| 7.30 | −0.16 | −0.08 |
| 7.40 | −0.30 | −0.13 |
| 7.50 | −0.18 | −0.12 |
| 7.60 | −0.13 | −0.07 |
| 7.70 | −0.25 | 0.00 |
| 7.80 | −0.48 | 0.04 |
| 7.90 | −0.66 | 0.02 |
| 8.00 | −0.55 | 0.02 |

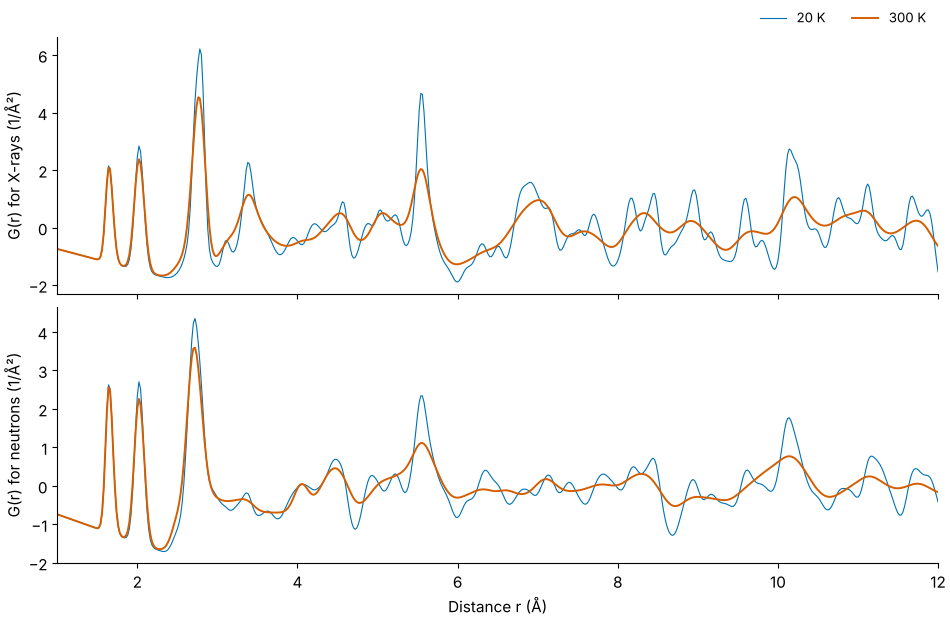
The reduced pair distribution function of S1 at 20 and 300 K, weighted for X-rays and for neutrons. The peaks' widths come from harmonic vibration alone, with no instrument's blur.

#### Kinetic energies and isotopes

An atom's kinetic energy K is half of its share of every mode's energy, and its mean force constant is its mass times its mean square angular frequency. K exceeds the classical 3kT/2 by an amount that, when hot, goes as the force constant over the mass, so among one element's sites the stiffest draws the heavy isotopes most. Modes too soft to count elsewhere are given their classical energy here. For a nominal isotope one unit heavier than the element's mean mass m, whether or not it has one, ln β = (K/kT − 3/2)/(m + 1), to first order in the mass. For the first site below at 300 K that is (54.800/25.852 − 1.5)/(16.00 + 1) = 36.46×10⁻³. Between two phases at equilibrium the difference of their 1000 ln β is the vibrational part of the fractionation, per thousand. In the heaviest elements the nucleus's size matters more.

| Element | Atoms | Nearest neighbour (Å) | K at 20 K (meV) | K at 300 K | K at 600 K | Force constant (N/m) | 1000 ln β at 300 K | At 600 K |
| --- | --- | --- | --- | --- | --- | --- | --- | --- |
| O | 2 | 1.633 | 37.904 | 54.800 | 86.811 | 250 | 36.46 | 10.53 |
| O | 2 | 1.688 | 41.828 | 56.388 | 87.538 | 267 | 40.07 | 11.36 |
| O | 2 | 1.639 | 39.406 | 55.492 | 87.178 | 259 | 38.03 | 10.95 |
| O | 2 | 1.688 | 41.500 | 55.431 | 86.880 | 248 | 37.90 | 10.61 |
| O | 2 | 1.635 | 39.181 | 55.344 | 87.112 | 258 | 37.70 | 10.87 |
| O | 2 | 1.655 | 38.621 | 54.548 | 86.553 | 241 | 35.88 | 10.24 |
| O | 2 | 1.637 | 38.956 | 55.057 | 86.907 | 252 | 37.04 | 10.64 |
| O | 2 | 1.996 | 43.183 | 54.476 | 85.966 | 219 | 35.72 | 9.57 |
| O | 2 | 2.015 | 41.058 | 53.121 | 85.201 | 199 | 32.64 | 8.70 |
| O | 2 | 1.648 | 36.374 | 54.076 | 86.347 | 237 | 34.81 | 10.00 |
| K | 2 | 2.677 | 10.042 | 39.863 | 78.104 | 34 | 1.05 | 0.26 |
| K | 2 | 2.567 | 12.120 | 40.294 | 78.323 | 48 | 1.46 | 0.37 |
| K | 2 | 2.743 | 11.009 | 39.899 | 78.121 | 35 | 1.08 | 0.27 |
| K | 2 | 2.593 | 11.648 | 40.118 | 78.232 | 42 | 1.29 | 0.33 |
| Cr | 2 | 1.633 | 40.015 | 57.170 | 88.286 | 945 | 13.42 | 3.92 |
| Cr | 2 | 1.635 | 39.927 | 57.111 | 88.245 | 941 | 13.38 | 3.90 |
| Pd | 2 | 2.029 | 19.051 | 42.963 | 79.735 | 373 | 1.51 | 0.39 |
| Pd | 2 | 1.996 | 17.969 | 42.671 | 79.587 | 348 | 1.40 | 0.37 |

### Limits

As a test, six supercells were drawn from the harmonic phonons' own distribution of displacements, with zero-point motion. This is the rms force that the harmonic constants miss in them, as a share of the whole, at the first of 100, 300 and 600 K where it passes 40%. The test's supercell is smaller than the phonons', and has harmonic constants of its own. A large share need not shift an element's mean frequency much.

| T (K) | All atoms of S1 | O | K | Cr | Pd |
| --- | --- | --- | --- | --- | --- |
| 300 | 41% | 48% | 64% | 30% | 22% |

The motion is harmonic, so the peaks are symmetric. These values have no error bar of their own. With the force constants interpolated between the supercell's own wave vectors, S1 has imaginary modes down to 0.07i THz, which are left out of any sum that meets them. At q = (0, 0, 1/8) in the conventional cell's reciprocal axes, interpolation gives 0.07i THz, and a supercell that holds that wave vector gives 0.12 THz. So that mode is an artefact of the interpolation. In S1 41% of the rms force at 300 K isn't harmonic, so its values at that temperature and above are rough. No separate long-range electric term is added to the phonons, so the splitting of longitudinal from transverse optical modes is missing at Γ and rough near it. The K–O shell has no clear end, as the next distance after 3.463 Å is 3.683 Å.

## Optical properties of K2CrPdO5 in polymorph S1

It is one ordered structure, in space group P21.

#### Set-up

The cell has 36 atoms, and these vectors in Å, which fix the axes x, y and z and all fractional coordinates: a₁ = (0.0000, -5.5696, 0.0000); a₂ = (-8.3975, 0.0000, -0.0439); a₃ = (2.4153, 0.0000, -12.8885). The ground state is that of r²SCAN+rVV10 in VASP, at 600 eV on a 3×2×2 mesh, with 320 valence electrons.

```
       N       E                     dE             d eps       ncg     rms          rms(c)
DAV:   1    -0.395287935204E+03   -0.39529E+03   -0.10075E+01  5616   0.410E+01    0.159E+01
DAV:   2    -0.403690446954E+03   -0.84025E+01   -0.37772E+01  5408   0.116E+02    0.247E+01
DAV:   3    -0.393487002482E+03    0.10203E+02   -0.65978E+00  5672   0.522E+01    0.680E+00
DAV:   4    -0.393212810574E+03    0.27419E+00   -0.10741E+00  5968   0.111E+01    0.398E+00
DAV:   5    -0.393078756473E+03    0.13405E+00   -0.21149E-01  6088   0.611E+00    0.260E+00
DAV:   6    -0.393012118993E+03    0.66637E-01   -0.13451E-01  5960   0.539E+00    0.120E+00
DAV:   7    -0.393007072011E+03    0.50470E-02   -0.51273E-02  6112   0.272E+00    0.715E-01
DAV:   8    -0.393008161789E+03   -0.10898E-02   -0.11655E-02  6016   0.101E+00    0.375E-01
DAV:   9    -0.393008080346E+03    0.81443E-04   -0.17475E-03  5696   0.437E-01    0.142E-01
DAV:  10    -0.393008017881E+03    0.62465E-04   -0.75850E-04  5160   0.265E-01    0.948E-02
DAV:  11    -0.393008034054E+03   -0.16173E-04   -0.21790E-04  4872   0.103E-01    0.371E-02
DAV:  12    -0.393008029968E+03    0.40860E-05   -0.13146E-05  2480   0.575E-02
   1 F= -.39300803E+03 E0= -.39300803E+03  d E =-.451581E-41
```

Its density was then held while many empty bands were found on other meshes. ε₂ is the sum of the squared dipoles of all the vertical transitions at each energy, integrated by tetrahedra, and ε₁ follows from it by the Kramers–Kronig relation. This treats electrons and holes as independent, so it has no excitons, no local fields and no transitions that need a phonon. These are the optical run's main settings.

```
ENCUT = 600
NBANDS = 337
ISMEAR = -5
SIGMA = 0.03
METAGGA = R2SCAN
LUSE_VDW = True
BPARAM = 11.95
CPARAM = 0.0093
ICHARG = 11
LOPTICS = True
OMEGAMAX = 120
NEDOS = 12001
CSHIFT = 1e-06
```

#### Convergence

On the 4×3×1 mesh VASP's real part begins with the static tensor:

```
  frequency dependent      REAL DIELECTRIC FUNCTION (independent particle, no local field effects) density-density
     E(ev)        X           Y           Z          XY          YZ          ZX
    0.000000    4.666983    4.293296    4.739235    0.000000    0.000000   -0.167428
```

On the 5×4×2 mesh VASP's real part begins with the static tensor:

```
  frequency dependent      REAL DIELECTRIC FUNCTION (independent particle, no local field effects) density-density
     E(ev)        X           Y           Z          XY          YZ          ZX
    0.000000    4.647261    4.281795    4.704050    0.000000    0.000000   -0.163581
```

| Mesh | Distinct points | Bands | Complete to (eV) | Least direct gap (eV) | ε₁(0) along x | Along y | Along z | Mean |
| --- | --- | --- | --- | --- | --- | --- | --- | --- |
| 4×3×1 | 6 | 344 | 22.63 | 0.764 | 4.667 | 4.293 | 4.739 | 4.567 |
| 5×4×2 | 18 | 352 | 23.41 | 0.749 | 4.647 | 4.282 | 4.704 | 4.544 |

A run is complete up to its top band's lowest level, measured from the valence top. VASP rounds the number of bands up to suit its processors, so two meshes can have unlike numbers. The finer mesh is the one used from here on. As a check, the static limit was also summed directly from the dipoles at the mesh's points, as ε = 1 + (8π e²/V) Σ w r²/ΔE, where r² is the squared dipole as a mean over x, y and z, with e² = 14.400 eV Å, V = 603.39 Å³ and w each point's weight with its spins. That gives 4.523, against 4.544 from VASP. Up to 20 eV, where both runs are complete, this sum is 4.221 on the coarser mesh and 4.223 on the finer. The table shows how this sum and the oscillator strengths build up with the transitions' energy.

| Up to (eV) | ε₁(0) so far | Electrons' worth of strength |
| --- | --- | --- |
| 1 | 1.000 | 0.00 |
| 2 | 1.102 | 0.12 |
| 3 | 1.470 | 1.16 |
| 4 | 2.093 | 4.60 |
| 5 | 2.552 | 8.66 |
| 6 | 2.934 | 13.75 |
| 7 | 3.293 | 20.50 |
| 8 | 3.557 | 26.91 |
| 10 | 3.785 | 34.70 |
| 12 | 3.919 | 41.75 |
| 14 | 4.018 | 49.04 |
| 16 | 4.094 | 56.50 |
| 18 | 4.158 | 64.53 |
| 20 | 4.223 | 74.80 |
| 22 | 4.324 | 94.49 |
| 24 | 4.432 | 119.43 |
| 26 | 4.477 | 131.67 |
| 28 | 4.497 | 137.99 |
| 30 | 4.505 | 140.62 |
| all | 4.523 | 157.78 |

A complete set of bands would give about the cell's 320 electrons, so 162 are missing, all in transitions above 23.41 eV. One electron's strength at the energy ΔE adds (4π e² ħ²/mV)/ΔE² = 2.29 eV²/ΔE² to the static permittivity. So the permittivity here is too low, by at most 162 × 2.29/23.41² = 0.68, and by less as far as those transitions lie higher.

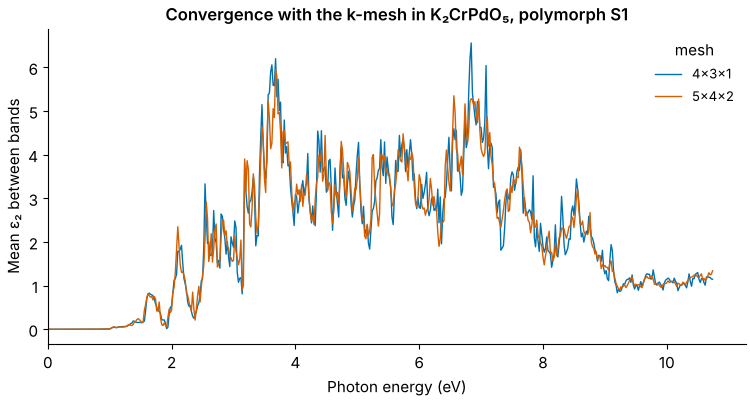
The mean ε₂ of transitions between bands on each k-mesh, as calculated, with no shift and no further smoothing.

#### The gap

The band edges were sought on the finer mesh and in a further run at the held density, at Γ and at the band edges' own points. These are VASP's levels in eV round the gap, where the edges and the least direct gap lie.

```
 k-point     2 :       0.0000    0.0000    0.0000
  band No.  band energies     occupation
    159       2.7902      2.00000
    160       3.0338      2.00000
    161       3.8443      0.00000
    162       3.9537      0.00000
 k-point     9 :       0.4000    0.5000    0.0000
  band No.  band energies     occupation
    159       2.3706      2.00000
    160       2.5166      2.00000
    161       3.7753      0.00000
    162       3.8102      0.00000
 k-point     1 :       0.0000    0.5000    0.0000
  band No.  band energies     occupation
    159       2.7814      2.00000
    160       3.0335      2.00000
    161       3.7827      0.00000
    162       3.8923      0.00000
```

So r²SCAN+rVV10 has the valence top at Γ and the conduction bottom at (0.4, 0.5, 0), and its gap is 3.7753 − 3.0338 = 0.742 eV. The least direct gap is 0.749 eV, at (0, 0.5, 0).

A semilocal functional tends to make gaps too narrow, so the levels were calculated again in the hybrid HSE06. A gap needs fewer k-points than a spectrum does. It was run at 500 eV on a 4×2×2 mesh, with the band edges' own points added at no weight where the mesh lacks them. r²SCAN was run first with the same settings and no rVV10, to give the starting orbitals and a gap to compare with.

```
 k-point     1 :       0.0000    0.0000    0.0000
  band No.  band energies     occupation
    159       2.8155      2.00000
    160       3.0583      2.00000
    161       3.8666      0.00000
    162       3.9751      0.00000
 k-point     5 :       0.2500    0.5000    0.0000
  band No.  band energies     occupation
    159       2.6365      2.00000
    160       2.6947      2.00000
    161       3.7981      0.00000
    162       3.8758      0.00000
 k-point     4 :       0.0000    0.5000    0.0000
  band No.  band energies     occupation
    159       2.8068      2.00000
    160       3.0581      2.00000
    161       3.8064      0.00000
    162       3.9148      0.00000
```

Its gap is 3.7981 − 3.0583 = 0.740 eV, and its least direct gap among these few points 0.748 eV. The hybrid then took these settings and cycles.

```
ENCUT = 500
NBANDS = 192
GGA = PE
LHFCALC = True
HFSCREEN = 0.20787
PRECFOCK = Fast
```

```
       N       E                     dE             d eps       ncg     rms          rms(c)
DAV:   1    -0.292013467209E+03   -0.29201E+03   -0.46190E+00  8336   0.240E+01    0.646E+00
DAV:   2    -0.291763762420E+03    0.24970E+00   -0.95112E-01  9360   0.142E+01    0.381E+00
DAV:   3    -0.291838249991E+03   -0.74488E-01   -0.16395E-01  9680   0.298E+00    0.346E+00
DAV:   4    -0.291803351238E+03    0.34899E-01   -0.63577E-02  8672   0.362E+00    0.245E+00
DAV:   5    -0.291806414024E+03   -0.30628E-02   -0.22584E-02  8624   0.118E+00    0.179E+00
DAV:   6    -0.291803446616E+03    0.29674E-02   -0.49775E-03  5936   0.127E+00    0.130E+00
DAV:   7    -0.291802545535E+03    0.90108E-03   -0.19237E-03  4320   0.526E-01    0.961E-01
DAV:   8    -0.291801962545E+03    0.58299E-03   -0.11438E-03  3488   0.385E-01    0.714E-01
DAV:   9    -0.291801639978E+03    0.32257E-03   -0.66448E-04  3120   0.370E-01
   1 F= -.29180164E+03 E0= -.29180164E+03  d E =-.947649E-24
```

These are its levels at every point that was run.

```
 k-point     1 :       0.0000    0.0000    0.0000
  band No.  band energies     occupation
    159       2.0878      2.00000
    160       2.2895      2.00000
    161       4.3511      0.00000
    162       4.4447      0.00000
 k-point     2 :       0.2500    0.0000    0.0000
  band No.  band energies     occupation
    159       1.8635      2.00000
    160       1.9624      2.00000
    161       4.3398      0.00000
    162       4.4099      0.00000
 k-point     3 :       0.5000    0.0000    0.0000
  band No.  band energies     occupation
    159       1.6670      2.00000
    160       1.6670      2.00000
    161       4.3479      0.00000
    162       4.3479      0.00000
 k-point     4 :       0.0000    0.5000    0.0000
  band No.  band energies     occupation
    159       2.0797      2.00000
    160       2.2890      2.00000
    161       4.2952      0.00000
    162       4.3854      0.00000
 k-point     5 :       0.2500    0.5000    0.0000
  band No.  band energies     occupation
    159       1.8621      2.00000
    160       1.9541      2.00000
    161       4.2825      0.00000
    162       4.3468      0.00000
 k-point     6 :       0.5000    0.5000    0.0000
  band No.  band energies     occupation
    159       1.6621      2.00000
    160       1.6621      2.00000
    161       4.2869      0.00000
    162       4.2870      0.00000
 k-point     7 :       0.0000    0.0000    0.5000
  band No.  band energies     occupation
    159       2.0879      2.00000
    160       2.2890      2.00000
    161       4.3849      0.00000
    162       4.4043      0.00000
 k-point     8 :       0.2500    0.0000    0.5000
  band No.  band energies     occupation
    159       1.8632      2.00000
    160       1.9625      2.00000
    161       4.3665      0.00000
    162       4.3763      0.00000
 k-point     9 :       0.5000    0.0000    0.5000
  band No.  band energies     occupation
    159       1.6680      2.00000
    160       1.6680      2.00000
    161       4.3452      0.00000
    162       4.3453      0.00000
 k-point    10 :       0.0000    0.5000    0.5000
  band No.  band energies     occupation
    159       2.0800      2.00000
    160       2.2890      2.00000
    161       4.3224      0.00000
    162       4.3532      0.00000
 k-point    11 :       0.2500    0.5000    0.5000
  band No.  band energies     occupation
    159       1.8622      2.00000
    160       1.9542      2.00000
    161       4.3017      0.00000
    162       4.3290      0.00000
 k-point    12 :       0.5000    0.5000    0.5000
  band No.  band energies     occupation
    159       1.6626      2.00000
    160       1.6626      2.00000
    161       4.2887      0.00000
    162       4.2887      0.00000
 k-point    13 :       0.2500    0.3333    0.0000
  band No.  band energies     occupation
    159       1.8625      2.00000
    160       1.9563      2.00000
    161       4.2968      0.00000
    162       4.3624      0.00000
```

The valence top lies at Γ and the conduction bottom at (0.25, 0.5, 0), so the gap is 4.2825 − 2.2895 = 1.993 eV. Among these points the least direct gap is 2.006 eV, at (0, 0.5, 0). At the same settings the hybrid thus changes the gap by +1.253 eV. Those settings, with no rVV10, a lower cutoff and fewer points, take the gap from r²SCAN+rVV10's 0.742 to 0.740 eV, which no error bar here covers. Against the gap of the spectrum's own bands, HSE06's lies 1.9930 − 0.7415 = 1.2515 eV higher. Moving all their empty levels up by that puts their least direct gap at 0.749 + 1.251 = 2.00 eV.

For an error bar both were run again on a 3×2×1 mesh. First r²SCAN, then HSE06:

```
 k-point     1 :       0.0000    0.0000    0.0000
  band No.  band energies     occupation
    159       2.8151      2.00000
    160       3.0580      2.00000
    161       3.8668      0.00000
    162       3.9752      0.00000
 k-point     4 :       0.3333    0.5000    0.0000
  band No.  band energies     occupation
    159       2.4572      2.00000
    160       2.6139      2.00000
    161       3.7973      0.00000
    162       3.8526      0.00000
```

```
 k-point     1 :       0.0000    0.0000    0.0000
  band No.  band energies     occupation
    159       2.0876      2.00000
    160       2.2888      2.00000
    161       4.3516      0.00000
    162       4.4447      0.00000
 k-point     4 :       0.3333    0.5000    0.0000
  band No.  band energies     occupation
    159       1.6699      2.00000
    160       1.8636      2.00000
    161       4.2781      0.00000
    162       4.3240      0.00000
```

Here the gaps are 3.7973 − 3.0580 = 0.739 eV and 4.2781 − 2.2888 = 1.989 eV, so the hybrid's change is +1.250 eV. HSE06's gaps on the two meshes differ by |1.9930 − 1.9893| = 0.0037 eV.

Heavy atoms' orbitals make up part of the band edges, so r²SCAN was also run with spinors and spin–orbit coupling, self-consistently on a 2×2×1 mesh with the band edges' own points added. These are the edges without the coupling, and then with it, where each level holds one electron.

```
 k-point     1 :       0.0000    0.0000    0.0000
  band No.  band energies     occupation
    159       2.8183      2.00000
    160       3.0614      2.00000
    161       3.8674      0.00000
    162       3.9760      0.00000
 k-point     3 :       0.0000    0.5000    0.0000
  band No.  band energies     occupation
    159       2.8096      2.00000
    160       3.0612      2.00000
    161       3.8072      0.00000
    162       3.9155      0.00000
```

```
 k-point     1 :       0.0000    0.0000    0.0000
  band No.  band energies     occupation
    317       2.8115      1.00000
    318       2.8115      1.00000
    319       3.0719      1.00000
    320       3.0719      1.00000
    321       3.8703      0.00000
    322       3.8703      0.00000
    323       3.9786      0.00000
    324       3.9786      0.00000
 k-point     3 :       0.0000    0.5000    0.0000
  band No.  band energies     occupation
    317       2.8031      1.00000
    318       2.8031      1.00000
    319       3.0713      1.00000
    320       3.0713      1.00000
    321       3.8106      0.00000
    322       3.8106      0.00000
    323       3.9187      0.00000
    324       3.9187      0.00000
```

The gap goes from 3.8072 − 3.0614 = 0.746 eV to 3.8106 − 3.0719 = 0.739 eV, a change of -0.007 eV. Added to HSE06's gap, that gives 1.99 eV. The spectrum below leaves the coupling out.

#### Which transitions are allowed

A transition's oscillator strength along an axis is f = ΔE |r|² / (ħ²/2m), with r the dipole between its two states, read from VASP's file WAVEDER. It is added up over degenerate levels, for one spin. ħ²/2m is 3.810 eV Å². Here and below, physical constants are CODATA's. V1 is the highest filled band and C1 the lowest empty one. Here a transition counts as allowed if f reaches 0.05 along some axis, as forbidden if it stays under 0.001, and as weak in between. These are the lowest at the points of the further run, among those from at most the 11 highest filled bands to at most the 7 lowest empty ones, with r²SCAN+rVV10's own energies.

At (0, 0.5, 0):

| ΔE (eV) | From | To | r² along x, y, z (Å²) | f along x | f along y | f along z | Kind |
| --- | --- | --- | --- | --- | --- | --- | --- |
| 0.749 | V1 (Pd d 82% and O p 16%) | C1 (Cr d 48%, O p 26% and Pd d 21%) | 0.0000, 0.0000, 0.0000 | 0.0000 | 0.0000 | 0.0000 | forbidden |
| 0.859 | V1 (Pd d 82% and O p 16%) | C2 (Cr d 51%, O p 28% and Pd d 17%) | 0.0007, 0.0000, 0.0004 | 0.0002 | 0.0000 | 0.0001 | forbidden |
| 1.001 | V2 (Pd d 73% and O p 23%) | C1 (Cr d 48%, O p 26% and Pd d 21%) | 0.0170, 0.0000, 0.0131 | 0.0045 | 0.0000 | 0.0034 | weak |
| 1.111 | V2 (Pd d 73% and O p 23%) | C2 (Cr d 51%, O p 28% and Pd d 17%) | 0.0000, 0.0004, 0.0000 | 0.0000 | 0.0001 | 0.0000 | forbidden |
| 1.125 | V1 (Pd d 82% and O p 16%) | C3 (Cr d 67% and O p 26%) | 0.0000, 0.0074, 0.0000 | 0.0000 | 0.0022 | 0.0000 | weak |
| 1.187 | V1 (Pd d 82% and O p 16%) | C4 (Cr d 70% and O p 27%) | 0.0000, 0.0003, 0.0000 | 0.0000 | 0.0001 | 0.0000 | forbidden |
| 1.198 | V1 (Pd d 82% and O p 16%) | C5 (Cr d 68% and O p 27%) | 0.0006, 0.0000, 0.0032 | 0.0002 | 0.0000 | 0.0010 | weak |
| 1.281 | V1 (Pd d 82% and O p 16%) | C6 (Cr d 68% and O p 29%) | 0.0255, 0.0000, 0.0000 | 0.0086 | 0.0000 | 0.0000 | weak |
| 1.377 | V2 (Pd d 73% and O p 23%) | C3 (Cr d 67% and O p 26%) | 0.0000, 0.0000, 0.0659 | 0.0000 | 0.0000 | 0.0238 | weak |
| 1.439 | V2 (Pd d 73% and O p 23%) | C4 (Cr d 70% and O p 27%) | 0.0005, 0.0000, 0.0002 | 0.0002 | 0.0000 | 0.0001 | forbidden |
| 1.450 | V2 (Pd d 73% and O p 23%) | C5 (Cr d 68% and O p 27%) | 0.0000, 0.0063, 0.0000 | 0.0000 | 0.0024 | 0.0000 | weak |
| 1.533 | V2 (Pd d 73% and O p 23%) | C6 (Cr d 68% and O p 29%) | 0.0000, 0.0068, 0.0000 | 0.0000 | 0.0027 | 0.0000 | weak |

At Γ:

| ΔE (eV) | From | To | r² along x, y, z (Å²) | f along x | f along y | f along z | Kind |
| --- | --- | --- | --- | --- | --- | --- | --- |
| 0.811 | V1 (Pd d 82% and O p 16%) | C1 (Cr d 49%, O p 28% and Pd d 19%) | 0.0000, 0.0001, 0.0000 | 0.0000 | 0.0000 | 0.0000 | forbidden |
| 0.920 | V1 (Pd d 82% and O p 16%) | C2 (Cr d 52%, O p 30% and Pd d 15%) | 0.0000, 0.0000, 0.0011 | 0.0000 | 0.0000 | 0.0003 | forbidden |
| 1.054 | V2 (Pd d 73% and O p 24%) | C1 (Cr d 49%, O p 28% and Pd d 19%) | 0.0024, 0.0000, 0.0275 | 0.0007 | 0.0000 | 0.0076 | weak |
| 1.134 | V1 (Pd d 82% and O p 16%) | C3 (Cr d 68% and O p 27%) | 0.0000, 0.0110, 0.0000 | 0.0000 | 0.0033 | 0.0000 | weak |
| 1.163 | V2 (Pd d 73% and O p 24%) | C2 (Cr d 52%, O p 30% and Pd d 15%) | 0.0000, 0.0033, 0.0000 | 0.0000 | 0.0010 | 0.0000 | weak |
| 1.171 | V1 (Pd d 82% and O p 16%) | C4 (Cr d 67% and O p 27%) | 0.0135, 0.0000, 0.0099 | 0.0042 | 0.0000 | 0.0030 | weak |
| 1.221 | V1 (Pd d 82% and O p 16%) | C5 (Cr d 69% and O p 28%) | 0.0000, 0.0005, 0.0000 | 0.0000 | 0.0001 | 0.0000 | forbidden |
| 1.310 | V1 (Pd d 82% and O p 16%) | C6 (Cr d 66% and O p 29%) | 0.0340, 0.0000, 0.0058 | 0.0117 | 0.0000 | 0.0020 | weak |
| 1.317 | V1 (Pd d 82% and O p 16%) | C7 (Cr d 67% and O p 30%) | 0.0007, 0.0000, 0.0067 | 0.0003 | 0.0000 | 0.0023 | weak |
| 1.377 | V2 (Pd d 73% and O p 24%) | C3 (Cr d 68% and O p 27%) | 0.0044, 0.0000, 0.0361 | 0.0016 | 0.0000 | 0.0130 | weak |
| 1.414 | V2 (Pd d 73% and O p 24%) | C4 (Cr d 67% and O p 27%) | 0.0000, 0.0003, 0.0000 | 0.0000 | 0.0001 | 0.0000 | forbidden |
| 1.465 | V2 (Pd d 73% and O p 24%) | C5 (Cr d 69% and O p 28%) | 0.0000, 0.0000, 0.0009 | 0.0000 | 0.0000 | 0.0003 | forbidden |

At (0.25, 0.333, 0):

| ΔE (eV) | From | To | r² along x, y, z (Å²) | f along x | f along y | f along z | Kind |
| --- | --- | --- | --- | --- | --- | --- | --- |
| 1.118 | V1 (Pd d 74% and O p 22%) | C1 (Cr d 49%, O p 26% and Pd d 20%) | 0.0054, 0.0000, 0.0011 | 0.0016 | 0.0000 | 0.0003 | weak |
| 1.179 | V2 (Pd d 75% and O p 22%) | C1 (Cr d 49%, O p 26% and Pd d 20%) | 0.0007, 0.0018, 0.0001 | 0.0002 | 0.0006 | 0.0001 | forbidden |
| 1.197 | V1 (Pd d 74% and O p 22%) | C2 (Cr d 51%, O p 28% and Pd d 17%) | 0.0067, 0.0010, 0.0002 | 0.0021 | 0.0003 | 0.0001 | weak |
| 1.258 | V2 (Pd d 75% and O p 22%) | C2 (Cr d 51%, O p 28% and Pd d 17%) | 0.0028, 0.0001, 0.0009 | 0.0009 | 0.0000 | 0.0003 | forbidden |
| 1.503 | V1 (Pd d 74% and O p 22%) | C3 (Cr d 69% and O p 27%) | 0.0015, 0.0000, 0.0127 | 0.0006 | 0.0000 | 0.0050 | weak |
| 1.539 | V1 (Pd d 74% and O p 22%) | C4 (Cr d 68% and O p 27%) | 0.0010, 0.0006, 0.0241 | 0.0004 | 0.0003 | 0.0097 | weak |
| 1.564 | V2 (Pd d 75% and O p 22%) | C3 (Cr d 69% and O p 27%) | 0.0004, 0.0019, 0.0009 | 0.0002 | 0.0008 | 0.0004 | forbidden |
| 1.568 | V1 (Pd d 74% and O p 22%) | C5 (Cr d 68% and O p 28%) | 0.0022, 0.0016, 0.0067 | 0.0009 | 0.0006 | 0.0027 | weak |
| 1.599 | V2 (Pd d 75% and O p 22%) | C4 (Cr d 68% and O p 27%) | 0.0043, 0.0002, 0.0012 | 0.0018 | 0.0001 | 0.0005 | weak |
| 1.603 | V1 (Pd d 74% and O p 22%) | C6 (Cr d 68% and O p 28%) | 0.0101, 0.0032, 0.0013 | 0.0042 | 0.0013 | 0.0006 | weak |
| 1.611 | V3 (Pd d 67% and O p 27%) | C1 (Cr d 49%, O p 26% and Pd d 20%) | 0.0785, 0.0046, 0.0046 | 0.0332 | 0.0019 | 0.0019 | weak |
| 1.629 | V2 (Pd d 75% and O p 22%) | C5 (Cr d 68% and O p 28%) | 0.0013, 0.0001, 0.0022 | 0.0006 | 0.0000 | 0.0009 | forbidden |

The lowest transition, at (0, 0.5, 0), goes from Pd d 82% and O p 16% to Cr d 48%, O p 26% and Pd d 21%. It is forbidden. The lowest allowed one at the points listed lies 0.955 eV higher, at (0, 0.5, 0).

#### The spectrum

These are rows of VASP's imaginary part, every 0.1 eV and then every 0.5, on the 5×4×2 mesh, from just under the gap, before any shift.

```
  frequency dependent IMAGINARY DIELECTRIC FUNCTION (independent particle, no local field effects) density-density
     E(ev)      X         Y         Z        XY        YZ        ZX
    0.500000    0.000000    0.000000    0.000000    0.000000    0.000000    0.000000
    0.600000    0.000000    0.000000    0.000000    0.000000    0.000000    0.000000
    0.700000    0.000000    0.000000    0.000000    0.000000    0.000000    0.000000
    0.800000    0.001279    0.001361    0.000132    0.000000    0.000000   -0.000300
    0.900000    0.003446    0.003159    0.007426    0.000000    0.000000   -0.000903
    1.000000    0.004240    0.003871    0.008785    0.000000    0.000000   -0.001302
    1.100000    0.032957    0.008552    0.077377    0.000000    0.000000   -0.031597
    1.200000    0.055171    0.038896    0.047197    0.000000    0.000000   -0.017551
    1.300000    0.143333    0.064883    0.117567    0.000000    0.000000   -0.043777
    1.400000    0.178722    0.035712    0.279803    0.000000    0.000000   -0.105322
    1.500000    0.210867    0.042222    0.296534    0.000000    0.000000   -0.106706
    1.600000    1.334611    0.328373    0.526976    0.000000    0.000000   -0.128853
    1.700000    1.393745    0.177191    0.452780    0.000000    0.000000    0.016908
    1.800000    0.784367    0.406106    0.858361    0.000000    0.000000   -0.383512
    1.900000    0.109412    0.049510    0.049946    0.000000    0.000000    0.006878
    2.000000    0.487150    0.099305    0.306264    0.000000    0.000000   -0.164748
    2.100000    5.137280    0.383248    1.978476    0.000000    0.000000   -0.403839
    2.200000    2.735608    0.088142    0.803044    0.000000    0.000000   -0.315984
    2.300000    0.720512    0.064796    0.748317    0.000000    0.000000    0.195675
    2.400000    0.839852    0.284111    0.296128    0.000000    0.000000    0.042032
    2.500000    2.123680    0.867206    0.874807    0.000000    0.000000    0.098457
    2.600000    2.720095    0.342257    1.318646    0.000000    0.000000    0.195263
    2.700000    4.002204    0.677908    2.007661    0.000000    0.000000   -0.297832
    2.800000    2.103419    0.802586    3.916890    0.000000    0.000000   -1.233655
    2.900000    3.472724    0.874990    1.433111    0.000000    0.000000    1.063751
    3.000000    2.485906    0.792825    1.175566    0.000000    0.000000    0.693365
    3.100000    1.411792    2.234085    0.807841    0.000000    0.000000    0.266320
    3.200000    3.264872    3.245990    5.797278    0.000000    0.000000   -3.195146
    3.300000    2.658298    3.426152    2.085140    0.000000    0.000000   -0.359018
    3.400000    3.163787    1.942087    2.416986    0.000000    0.000000   -0.636588
    3.500000    2.267258    3.504255    4.076577    0.000000    0.000000   -1.022146
    3.600000    3.284113    3.490621    5.769609    0.000000    0.000000   -0.773943
    3.700000    4.268821    5.729618    9.238355    0.000000    0.000000   -1.735632
    3.800000    3.743704    3.172690    7.112854    0.000000    0.000000   -0.635984
    3.900000    3.816791    2.749374    4.136048    0.000000    0.000000    0.424189
    4.000000    2.680856    3.123894    3.330482    0.000000    0.000000    0.278581
    4.100000    2.659002    3.843044    4.560214    0.000000    0.000000    0.610719
    4.200000    1.588375    3.750887    4.693097    0.000000    0.000000    0.430224
    4.300000    1.838616    2.789709    2.441575    0.000000    0.000000   -0.037921
    4.400000    3.401097    4.084498    3.521061    0.000000    0.000000    0.082190
    4.500000    2.057153    4.649925    3.178058    0.000000    0.000000   -0.337153
    4.600000    1.721270    2.538564    2.715862    0.000000    0.000000   -0.022050
    4.700000    1.882357    2.232089    4.110763    0.000000    0.000000   -0.001807
    4.800000    1.993345    3.428034    3.715181    0.000000    0.000000   -0.394914
    4.900000    2.306279    3.791410    3.571017    0.000000    0.000000   -0.540169
    5.000000    2.090867    3.409917    4.779404    0.000000    0.000000   -0.485067
    5.100000    2.123809    3.230982    2.408804    0.000000    0.000000    0.299567
    5.200000    1.766074    3.129356    2.322677    0.000000    0.000000    0.323378
    5.300000    2.894419    2.751063    3.129021    0.000000    0.000000   -0.467492
    5.400000    4.420981    2.770572    4.288686    0.000000    0.000000   -1.175020
    5.500000    3.744291    3.037641    3.607847    0.000000    0.000000   -0.675469
    5.600000    3.056473    3.540900    3.345103    0.000000    0.000000    0.216901
    5.700000    4.674429    3.807486    3.317735    0.000000    0.000000   -0.126780
    5.800000    3.410568    3.805497    3.694453    0.000000    0.000000   -0.038963
    5.900000    2.690829    3.920728    5.410934    0.000000    0.000000   -0.748372
    6.000000    2.802548    4.660363    3.209712    0.000000    0.000000    0.547683
    6.100000    2.167529    2.847216    2.577609    0.000000    0.000000    0.371601
    6.200000    4.433214    2.392021    2.665451    0.000000    0.000000    0.211518
    6.300000    3.247850    1.869668    1.923856    0.000000    0.000000   -0.640019
    6.400000    3.013366    2.055802    2.015177    0.000000    0.000000   -0.159100
    6.500000    3.670312    2.384777    3.547952    0.000000    0.000000    0.312608
    6.600000    4.134219    3.441252    4.012229    0.000000    0.000000    0.024602
    6.700000    2.551377    4.683788    3.332453    0.000000    0.000000   -0.353486
    6.800000    4.317743    4.629788    4.616185    0.000000    0.000000    0.033160
    6.900000    4.192946    6.091436    5.000167    0.000000    0.000000    0.543168
    7.000000    2.969474    5.162137    3.838951    0.000000    0.000000   -0.149384
    7.100000    4.468288    5.484241    5.631217    0.000000    0.000000   -0.921582
    7.200000    3.456329    2.885807    3.471972    0.000000    0.000000   -0.123816
    7.300000    2.237129    2.091225    2.741942    0.000000    0.000000   -0.165850
    7.400000    2.277190    3.518600    3.696240    0.000000    0.000000    0.797628
    7.500000    2.707131    3.000742    3.412953    0.000000    0.000000    0.345044
    7.600000    3.300303    3.037788    3.625943    0.000000    0.000000   -0.686403
    7.700000    3.266539    2.337687    3.060845    0.000000    0.000000   -0.565763
    7.800000    2.339035    1.721184    2.212190    0.000000    0.000000   -0.660315
    7.900000    3.349013    1.934672    2.100795    0.000000    0.000000    0.087040
    8.000000    1.716463    1.683269    1.559159    0.000000    0.000000   -0.200770
    8.100000    2.684525    2.413818    1.723717    0.000000    0.000000   -0.144243
    8.200000    1.828093    1.875692    2.372619    0.000000    0.000000    0.520480
    8.300000    1.942144    2.041503    2.853230    0.000000    0.000000    0.282913
    8.400000    2.665314    2.164708    1.808365    0.000000    0.000000    0.454041
    8.500000    2.523456    2.517885    2.229001    0.000000    0.000000    0.641254
    8.600000    2.323199    2.502249    2.364654    0.000000    0.000000    0.300428
    8.700000    2.237319    2.243667    2.073688    0.000000    0.000000    0.264657
    8.800000    2.168607    1.496341    2.022766    0.000000    0.000000   -0.119833
    8.900000    1.574581    1.875897    1.446187    0.000000    0.000000   -0.095729
    9.000000    1.484602    1.513172    1.190332    0.000000    0.000000   -0.080936
    9.100000    1.094904    2.418125    1.272297    0.000000    0.000000   -0.071959
    9.200000    1.117976    0.851260    0.969838    0.000000    0.000000   -0.040729
    9.300000    1.152878    0.840213    1.044087    0.000000    0.000000    0.097515
    9.400000    1.316917    0.937076    1.126724    0.000000    0.000000    0.217814
    9.500000    1.141310    0.962452    1.037954    0.000000    0.000000    0.165858
    9.600000    0.963321    1.006363    0.876369    0.000000    0.000000    0.057053
    9.700000    1.472401    1.079688    0.941205    0.000000    0.000000    0.135364
    9.800000    1.121097    1.032935    0.838124    0.000000    0.000000    0.134141
    9.900000    1.067061    0.932817    0.894675    0.000000    0.000000    0.158191
   10.000000    1.156160    0.921658    1.113314    0.000000    0.000000    0.356348
   10.100000    1.054356    1.112034    1.104178    0.000000    0.000000    0.088290
   10.200000    0.957886    1.091325    1.023529    0.000000    0.000000    0.028949
   10.300000    0.948858    1.142180    0.985354    0.000000    0.000000   -0.023318
   10.400000    1.167045    1.237699    1.186215    0.000000    0.000000   -0.105034
   10.500000    1.081162    1.200906    1.287417    0.000000    0.000000    0.000163
   10.600000    1.169130    1.222353    1.166497    0.000000    0.000000   -0.093830
   10.700000    1.108317    1.374485    1.239877    0.000000    0.000000   -0.109363
   11.000000    1.089192    1.339860    1.144837    0.000000    0.000000   -0.061556
   11.500000    1.052486    1.118227    0.988181    0.000000    0.000000    0.022291
   12.000000    1.138622    1.183790    1.078888    0.000000    0.000000   -0.089498
   12.500000    1.040661    1.262606    1.005721    0.000000    0.000000    0.018003
   13.000000    1.011379    1.074546    1.092423    0.000000    0.000000    0.056951
   13.500000    0.825998    0.903097    0.937292    0.000000    0.000000   -0.037110
   14.000000    0.840588    0.796445    0.907229    0.000000    0.000000   -0.030355
   14.500000    0.916356    0.889015    0.847478    0.000000    0.000000   -0.038342
   15.000000    1.077273    0.873140    0.859825    0.000000    0.000000   -0.092368
   15.500000    0.932827    0.807703    0.887529    0.000000    0.000000   -0.051119
   16.000000    1.033783    0.912814    0.996996    0.000000    0.000000    0.011124
   16.500000    0.920204    0.816271    0.914967    0.000000    0.000000   -0.053672
   17.000000    0.815190    0.824278    0.890449    0.000000    0.000000    0.026709
   17.500000    0.921575    0.781028    0.816534    0.000000    0.000000    0.031680
   18.000000    0.811589    0.697709    0.794260    0.000000    0.000000    0.079198
   18.500000    0.915332    0.881958    0.923521    0.000000    0.000000    0.015486
   19.000000    0.918828    0.875796    1.011584    0.000000    0.000000    0.017032
   19.500000    0.950036    1.004710    0.994057    0.000000    0.000000    0.005440
   20.000000    1.123661    1.276833    1.295788    0.000000    0.000000   -0.145652
   20.500000    1.467648    1.832476    1.368120    0.000000    0.000000   -0.077703
   21.000000    1.768052    1.680922    1.683141    0.000000    0.000000   -0.059855
   21.500000    1.565912    1.551617    1.480664    0.000000    0.000000   -0.067774
   22.000000    1.886013    2.151152    1.951117    0.000000    0.000000    0.021135
   22.500000    2.032103    2.071300    1.812501    0.000000    0.000000   -0.014077
   23.000000    1.982659    2.220316    1.944569    0.000000    0.000000   -0.145553
```

Every transition under 30 eV was moved up by the 1.251 eV that brings the gap to HSE06's, with its dipole kept, and ε₁ was found again. That takes the mean static permittivity from 4.54 to 3.86, with principal values from 3.70 to 4.06.

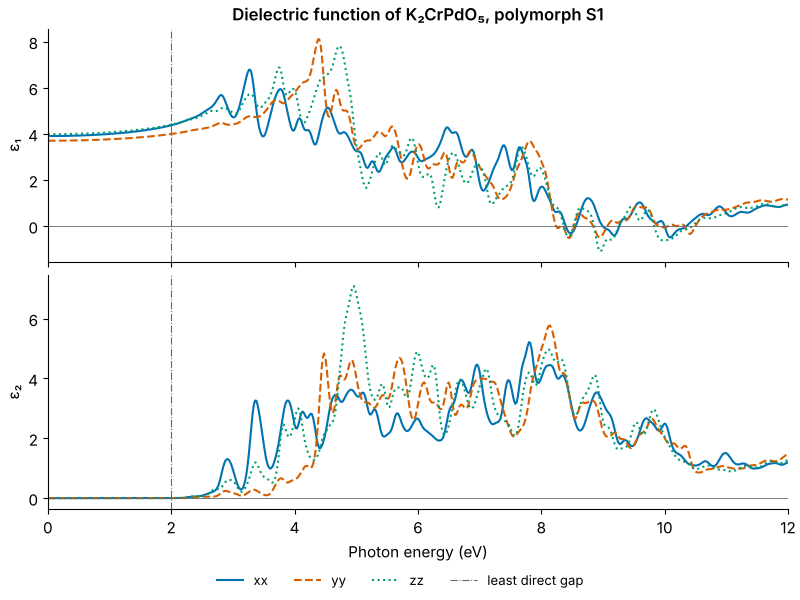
The real (top) and imaginary (bottom) diagonal parts of the dielectric tensor from independent transitions in r²SCAN+rVV10, moved up by 1.25 eV to HSE06's gap, smoothed by 0.05 eV.

The table gives the tensor that results, in the axes above, each value as a mean over 0.02 eV. The complex index is n + ik = √ε, the absorption coefficient is α = 4πk/λ, and the reflectance face on is |(√ε − 1)/(√ε + 1)|². In the table n, k and α are those of the mean of the tensor's diagonal, and R is the mean over its three principal polarisations.

| Energy (eV) | ε₁ xx | ε₁ yy | ε₁ zz | ε₁ xz | ε₂ xx | ε₂ yy | ε₂ zz | ε₂ xz | n | k | α (1/µm) | R (%) |
| --- | --- | --- | --- | --- | --- | --- | --- | --- | --- | --- | --- | --- |
| 0.0 | 3.90 | 3.70 | 3.98 | -0.11 | 0.00 | 0.00 | 0.00 | 0.00 | 1.965 | 0.000 | 0.00 | 10.6 |
| 0.5 | 3.93 | 3.72 | 4.00 | -0.11 | 0.00 | 0.00 | 0.00 | 0.00 | 1.970 | 0.000 | 0.00 | 10.7 |
| 1.0 | 3.99 | 3.76 | 4.07 | -0.12 | 0.00 | 0.00 | 0.00 | 0.00 | 1.985 | 0.000 | 0.00 | 10.9 |
| 1.1 | 4.02 | 3.78 | 4.09 | -0.12 | 0.00 | 0.00 | 0.00 | 0.00 | 1.990 | 0.000 | 0.00 | 11.0 |
| 1.2 | 4.04 | 3.79 | 4.11 | -0.12 | 0.00 | 0.00 | 0.00 | 0.00 | 1.995 | 0.000 | 0.00 | 11.0 |
| 1.3 | 4.06 | 3.81 | 4.13 | -0.13 | 0.00 | 0.00 | 0.00 | 0.00 | 2.000 | 0.000 | 0.00 | 11.1 |
| 1.4 | 4.09 | 3.83 | 4.16 | -0.13 | 0.00 | 0.00 | 0.00 | 0.00 | 2.007 | 0.000 | 0.00 | 11.2 |
| 1.5 | 4.13 | 3.85 | 4.19 | -0.13 | 0.00 | 0.00 | 0.00 | 0.00 | 2.014 | 0.000 | 0.00 | 11.3 |
| 1.6 | 4.16 | 3.87 | 4.22 | -0.14 | 0.00 | 0.00 | 0.00 | 0.00 | 2.021 | 0.000 | 0.00 | 11.4 |
| 1.7 | 4.21 | 3.90 | 4.26 | -0.14 | 0.00 | 0.00 | 0.00 | 0.00 | 2.030 | 0.000 | 0.00 | 11.5 |
| 1.8 | 4.25 | 3.93 | 4.30 | -0.14 | 0.00 | 0.00 | 0.00 | 0.00 | 2.039 | 0.000 | 0.00 | 11.7 |
| 1.9 | 4.31 | 3.96 | 4.34 | -0.15 | 0.00 | 0.00 | 0.00 | 0.00 | 2.050 | 0.000 | 0.00 | 11.8 |
| 2.0 | 4.37 | 3.99 | 4.40 | -0.16 | 0.00 | 0.00 | 0.00 | 0.00 | 2.062 | 0.000 | 0.00 | 12.0 |
| 2.1 | 4.44 | 4.03 | 4.46 | -0.17 | 0.00 | 0.00 | 0.00 | 0.00 | 2.076 | 0.000 | 0.01 | 12.2 |
| 2.2 | 4.53 | 4.07 | 4.53 | -0.18 | 0.00 | 0.00 | 0.01 | 0.00 | 2.093 | 0.001 | 0.03 | 12.5 |
| 2.3 | 4.64 | 4.13 | 4.64 | -0.21 | 0.06 | 0.00 | 0.07 | -0.05 | 2.114 | 0.011 | 0.25 | 12.8 |
| 2.4 | 4.74 | 4.19 | 4.66 | -0.19 | 0.06 | 0.06 | 0.03 | -0.01 | 2.128 | 0.012 | 0.29 | 13.0 |
| 2.5 | 4.89 | 4.22 | 4.80 | -0.22 | 0.06 | 0.04 | 0.07 | -0.02 | 2.153 | 0.013 | 0.33 | 13.3 |
| 2.6 | 5.04 | 4.25 | 4.94 | -0.25 | 0.16 | 0.04 | 0.07 | -0.06 | 2.178 | 0.021 | 0.54 | 13.7 |
| 2.7 | 5.26 | 4.36 | 4.99 | -0.22 | 0.27 | 0.06 | 0.37 | -0.12 | 2.208 | 0.053 | 1.44 | 14.2 |
| 2.8 | 6.01 | 4.55 | 5.09 | -0.20 | 0.50 | 0.14 | 0.21 | -0.07 | 2.285 | 0.062 | 1.76 | 15.3 |
| 2.9 | 5.16 | 4.35 | 5.08 | -0.14 | 1.40 | 0.24 | 0.62 | -0.19 | 2.212 | 0.170 | 5.01 | 14.5 |
| 3.0 | 4.47 | 4.39 | 4.86 | -0.20 | 0.97 | 0.15 | 0.61 | -0.16 | 2.143 | 0.135 | 4.10 | 13.4 |
| 3.1 | 5.07 | 4.47 | 4.88 | -0.11 | 0.14 | 0.06 | 0.09 | -0.02 | 2.193 | 0.022 | 0.69 | 13.9 |
| 3.2 | 6.29 | 4.73 | 5.62 | -0.40 | 0.49 | 0.10 | 0.46 | -0.04 | 2.357 | 0.074 | 2.42 | 16.3 |
| 3.3 | 7.36 | 4.79 | 5.92 | -0.27 | 2.23 | 0.29 | 0.79 | -0.46 | 2.464 | 0.223 | 7.47 | 18.1 |
| 3.4 | 4.31 | 4.66 | 4.90 | 0.15 | 2.87 | 0.23 | 1.10 | -0.42 | 2.175 | 0.322 | 11.09 | 15.3 |
| 3.5 | 3.55 | 4.86 | 5.32 | 0.34 | 1.69 | 0.12 | 0.59 | -0.12 | 2.147 | 0.187 | 6.64 | 14.0 |
| 3.6 | 4.61 | 5.23 | 5.39 | -0.16 | 1.25 | 0.09 | 0.72 | 0.42 | 2.258 | 0.152 | 5.54 | 15.3 |
| 3.7 | 5.52 | 5.49 | 6.41 | -0.29 | 1.41 | 0.47 | 0.61 | -0.06 | 2.416 | 0.172 | 6.45 | 17.4 |
| 3.8 | 6.44 | 5.33 | 7.06 | -0.14 | 2.50 | 0.76 | 4.03 | -0.57 | 2.550 | 0.477 | 18.36 | 20.6 |
| 3.9 | 4.26 | 5.60 | 5.91 | -0.66 | 3.41 | 0.44 | 1.89 | -0.37 | 2.330 | 0.411 | 16.24 | 17.9 |
| 4.0 | 3.33 | 5.68 | 6.07 | -0.05 | 1.60 | 0.42 | 2.35 | -0.72 | 2.265 | 0.322 | 13.03 | 16.0 |
| 4.1 | 5.17 | 6.01 | 3.86 | 1.55 | 3.03 | 0.83 | 3.21 | 0.06 | 2.297 | 0.513 | 21.31 | 18.6 |
| 4.2 | 4.25 | 6.04 | 4.60 | -0.05 | 2.08 | 1.34 | 1.56 | 0.57 | 2.258 | 0.367 | 15.64 | 16.2 |
| 4.3 | 3.17 | 6.98 | 5.40 | -0.75 | 3.17 | 0.82 | 1.18 | 0.81 | 2.307 | 0.373 | 16.26 | 18.4 |
| 4.4 | 4.08 | 9.33 | 6.06 | -1.37 | 1.06 | 0.92 | 0.87 | 0.02 | 2.554 | 0.185 | 8.27 | 18.6 |
| 4.5 | 4.89 | 3.90 | 5.97 | -0.31 | 1.96 | 5.74 | 1.71 | -0.46 | 2.319 | 0.676 | 30.85 | 20.3 |
| 4.6 | 4.52 | 4.43 | 6.08 | -0.82 | 3.58 | 2.39 | 2.98 | 0.08 | 2.328 | 0.640 | 29.85 | 19.1 |
| 4.7 | 3.91 | 6.74 | 8.29 | -0.87 | 4.02 | 4.98 | 3.68 | -1.07 | 2.638 | 0.801 | 38.16 | 23.9 |
| 4.8 | 4.62 | 5.13 | 8.25 | -0.19 | 3.77 | 4.04 | 6.25 | -1.18 | 2.609 | 0.898 | 43.69 | 24.0 |
| 4.9 | 3.75 | 4.86 | 6.69 | -0.32 | 3.96 | 4.96 | 5.98 | -1.51 | 2.472 | 1.005 | 49.90 | 23.9 |
| 5.0 | 2.95 | 3.26 | 2.79 | 0.78 | 3.37 | 4.39 | 6.59 | -0.69 | 2.079 | 1.150 | 58.28 | 22.9 |
| 5.1 | 3.47 | 3.49 | 1.81 | 1.26 | 3.64 | 3.19 | 5.95 | -0.37 | 2.010 | 1.059 | 54.73 | 22.0 |
| 5.2 | 2.05 | 3.68 | 1.49 | 0.34 | 2.20 | 3.21 | 3.51 | -0.02 | 1.765 | 0.842 | 44.37 | 16.1 |
| 5.3 | 2.73 | 3.99 | 2.57 | 0.30 | 3.61 | 2.69 | 3.10 | 0.28 | 1.937 | 0.809 | 43.44 | 16.9 |
| 5.4 | 2.34 | 4.17 | 3.70 | 0.24 | 2.06 | 3.39 | 3.84 | 0.43 | 2.000 | 0.774 | 42.36 | 16.4 |
| 5.5 | 3.19 | 3.60 | 2.31 | -0.10 | 2.45 | 2.99 | 2.34 | 0.08 | 1.874 | 0.692 | 38.55 | 14.2 |
| 5.6 | 3.82 | 4.62 | 3.66 | -0.27 | 2.11 | 4.23 | 3.85 | -0.01 | 2.157 | 0.787 | 44.68 | 18.5 |
| 5.7 | 2.46 | 3.40 | 3.64 | -0.61 | 2.43 | 4.76 | 3.16 | -0.10 | 1.981 | 0.871 | 50.31 | 17.7 |
| 5.8 | 2.88 | 2.06 | 2.85 | 0.21 | 2.39 | 4.37 | 3.25 | -0.15 | 1.848 | 0.903 | 53.08 | 17.4 |
| 5.9 | 3.32 | 2.30 | 4.16 | -0.05 | 2.75 | 2.49 | 4.38 | 0.30 | 1.979 | 0.810 | 48.44 | 16.7 |
| 6.0 | 3.11 | 3.92 | 2.40 | -0.28 | 3.36 | 3.20 | 6.11 | -0.59 | 2.050 | 1.030 | 62.62 | 21.0 |
| 6.1 | 3.07 | 3.01 | 2.41 | -0.23 | 2.32 | 4.56 | 4.48 | -0.55 | 1.944 | 0.974 | 60.21 | 19.1 |
| 6.2 | 3.09 | 2.55 | 2.88 | 0.10 | 2.12 | 3.05 | 4.01 | -0.75 | 1.873 | 0.817 | 51.34 | 16.2 |
| 6.3 | 3.24 | 2.42 | -0.08 | 0.79 | 1.79 | 3.29 | 4.32 | -0.60 | 1.659 | 0.945 | 60.33 | 19.8 |
| 6.4 | 3.74 | 3.20 | 1.70 | 0.15 | 1.88 | 2.90 | 1.87 | 0.16 | 1.804 | 0.614 | 39.81 | 12.8 |
| 6.5 | 4.55 | 2.73 | 3.15 | -0.54 | 3.46 | 6.22 | 2.21 | -0.39 | 2.091 | 0.948 | 62.43 | 20.1 |
| 6.6 | 4.35 | 2.80 | 3.50 | -0.29 | 2.54 | 1.85 | 3.05 | -0.44 | 1.986 | 0.625 | 41.82 | 14.5 |
| 6.7 | 3.32 | 2.65 | 2.02 | 0.73 | 3.99 | 3.45 | 3.99 | -0.83 | 1.912 | 0.997 | 67.69 | 19.7 |
| 6.8 | 2.70 | 3.00 | 1.38 | 1.03 | 3.52 | 2.58 | 3.10 | -0.10 | 1.765 | 0.869 | 59.87 | 17.3 |
| 6.9 | 3.93 | 3.10 | 2.52 | 0.29 | 4.30 | 4.25 | 2.97 | -0.37 | 2.021 | 0.951 | 66.47 | 19.3 |
| 7.0 | 1.57 | 2.81 | 2.62 | 0.42 | 4.65 | 4.19 | 4.18 | 0.05 | 1.906 | 1.139 | 80.83 | 22.1 |
| 7.1 | 1.71 | 2.45 | 2.27 | 0.52 | 2.78 | 4.03 | 4.94 | -0.38 | 1.817 | 1.077 | 77.52 | 19.9 |
| 7.2 | 2.29 | 1.92 | 0.67 | 0.88 | 2.16 | 3.63 | 2.75 | -0.05 | 1.566 | 0.909 | 66.34 | 17.2 |
| 7.3 | 2.63 | 1.01 | 1.19 | 0.42 | 2.46 | 3.40 | 2.59 | 0.22 | 1.558 | 0.903 | 66.79 | 16.2 |
| 7.4 | 4.30 | 1.14 | 1.73 | 0.31 | 3.07 | 2.99 | 2.51 | 0.35 | 1.749 | 0.817 | 61.25 | 16.2 |
| 7.5 | 2.65 | 1.40 | 1.68 | 0.31 | 4.16 | 2.24 | 2.44 | 0.81 | 1.646 | 0.896 | 68.09 | 15.2 |
| 7.6 | 3.39 | 2.71 | 2.73 | -0.03 | 2.44 | 2.29 | 1.98 | -0.17 | 1.822 | 0.614 | 47.29 | 12.6 |
| 7.7 | 2.31 | 3.02 | 3.47 | 0.62 | 5.41 | 2.27 | 4.11 | 1.01 | 1.980 | 0.993 | 77.48 | 19.5 |
| 7.8 | 3.16 | 4.07 | 2.71 | -0.43 | 6.49 | 3.22 | 4.86 | 1.05 | 2.144 | 1.133 | 89.55 | 23.3 |
| 7.9 | 1.37 | 2.81 | 2.27 | -0.27 | 3.58 | 4.02 | 3.42 | -0.32 | 1.790 | 1.026 | 82.15 | 19.2 |
| 8.0 | 1.80 | 2.36 | 2.50 | 0.14 | 4.36 | 5.37 | 5.02 | -0.41 | 1.951 | 1.260 | 102.17 | 24.1 |
| 8.1 | 0.82 | 2.16 | 1.97 | 0.25 | 4.66 | 5.99 | 5.17 | 0.36 | 1.894 | 1.392 | 114.27 | 26.7 |
| 8.2 | 0.39 | 0.82 | 0.90 | -0.49 | 4.82 | 5.17 | 4.90 | 0.19 | 1.691 | 1.468 | 121.97 | 28.1 |
| 8.3 | 1.15 | 0.03 | 0.80 | -0.35 | 3.88 | 3.40 | 4.71 | -0.27 | 1.535 | 1.301 | 109.47 | 24.7 |
| 8.4 | 0.02 | -0.77 | -0.39 | 0.34 | 4.06 | 4.61 | 4.16 | -0.44 | 1.398 | 1.529 | 130.15 | 30.7 |
| 8.5 | -0.29 | -0.78 | -0.30 | 0.34 | 2.74 | 2.86 | 2.52 | 0.30 | 1.070 | 1.265 | 109.02 | 27.7 |
| 8.6 | 0.30 | 1.00 | 1.00 | 0.52 | 2.18 | 2.98 | 2.68 | 0.37 | 1.321 | 0.989 | 86.23 | 18.0 |
| 8.7 | 1.16 | 0.18 | 0.65 | -0.30 | 2.16 | 2.81 | 3.16 | 0.44 | 1.314 | 1.032 | 90.96 | 18.3 |
| 8.8 | 1.08 | 0.07 | 0.65 | -0.69 | 3.17 | 3.33 | 3.59 | 0.19 | 1.417 | 1.188 | 105.92 | 22.5 |
| 8.9 | 0.35 | -0.52 | -1.00 | -0.40 | 3.86 | 3.31 | 4.54 | -0.86 | 1.329 | 1.468 | 132.47 | 30.1 |
| 9.0 | -0.05 | -0.33 | -0.92 | -0.01 | 3.40 | 2.23 | 2.19 | -0.52 | 1.051 | 1.240 | 113.14 | 27.9 |
| 9.1 | -0.03 | 0.03 | -0.58 | 0.54 | 2.92 | 2.12 | 2.61 | -0.82 | 1.087 | 1.173 | 108.19 | 23.4 |
| 9.2 | -0.56 | 0.27 | -0.49 | 0.40 | 1.98 | 2.62 | 1.54 | 0.05 | 0.949 | 1.078 | 100.51 | 25.2 |
| 9.3 | 0.53 | 0.61 | 0.25 | 0.47 | 1.63 | 1.79 | 1.80 | -0.11 | 1.065 | 0.818 | 77.07 | 14.3 |
| 9.4 | 0.15 | 0.11 | 0.72 | 0.60 | 1.91 | 1.57 | 1.56 | 0.15 | 1.009 | 0.832 | 79.30 | 16.2 |
| 9.5 | 0.70 | 0.95 | 1.05 | 0.20 | 1.68 | 1.63 | 2.53 | 0.33 | 1.235 | 0.789 | 75.97 | 12.1 |
| 9.6 | 1.09 | 0.78 | -0.14 | 0.38 | 2.36 | 2.23 | 2.15 | 0.28 | 1.203 | 0.933 | 90.80 | 17.3 |
| 9.7 | 0.49 | 0.87 | 0.86 | 0.33 | 2.84 | 2.25 | 2.21 | 0.56 | 1.281 | 0.950 | 93.40 | 16.1 |
| 9.8 | 0.47 | 0.25 | 0.52 | -0.07 | 2.76 | 2.94 | 3.61 | 0.54 | 1.332 | 1.165 | 115.72 | 21.5 |
| 9.9 | 0.18 | 0.06 | -0.73 | -0.19 | 2.07 | 2.20 | 2.87 | 0.24 | 1.054 | 1.128 | 113.23 | 22.9 |
| 10.0 | 0.53 | -0.19 | -0.70 | -0.36 | 3.06 | 2.09 | 2.12 | 0.10 | 1.074 | 1.128 | 114.30 | 24.3 |
| 10.1 | -0.51 | 0.15 | -0.59 | -0.14 | 1.72 | 1.83 | 1.69 | -0.19 | 0.853 | 1.024 | 104.78 | 24.8 |
| 10.2 | -0.11 | -0.16 | -0.36 | -0.01 | 1.40 | 1.62 | 1.26 | -0.12 | 0.785 | 0.909 | 93.97 | 22.1 |
| 10.3 | -0.21 | 0.26 | -0.11 | 0.05 | 1.42 | 1.51 | 1.24 | -0.07 | 0.828 | 0.841 | 87.75 | 18.6 |
| 10.4 | 0.15 | -0.61 | -0.08 | 0.15 | 1.19 | 1.41 | 1.18 | -0.12 | 0.739 | 0.853 | 89.89 | 21.2 |
| 10.5 | 0.38 | 0.08 | 0.18 | 0.25 | 1.08 | 0.82 | 0.89 | 0.07 | 0.764 | 0.610 | 64.90 | 13.5 |
| 10.6 | 0.59 | 0.39 | 0.32 | 0.18 | 1.11 | 0.82 | 0.99 | 0.24 | 0.866 | 0.562 | 60.38 | 9.4 |
| 10.7 | 0.32 | 0.51 | 0.34 | -0.03 | 1.25 | 1.01 | 1.16 | 0.30 | 0.893 | 0.638 | 69.21 | 10.5 |
| 10.8 | 0.66 | 0.65 | 0.33 | -0.02 | 1.03 | 0.99 | 1.03 | 0.08 | 0.922 | 0.552 | 60.39 | 8.0 |
| 10.9 | 0.97 | 0.72 | 0.50 | 0.08 | 1.43 | 1.09 | 0.98 | 0.15 | 1.027 | 0.570 | 62.92 | 7.7 |
| 11.0 | 0.65 | 0.65 | 0.54 | 0.02 | 1.65 | 1.05 | 0.95 | 0.26 | 0.995 | 0.613 | 68.30 | 8.6 |
| 11.1 | 0.45 | 0.74 | 0.71 | -0.03 | 1.24 | 0.99 | 0.90 | 0.20 | 0.962 | 0.542 | 60.97 | 7.2 |
| 11.2 | 0.66 | 0.87 | 0.84 | 0.02 | 1.09 | 1.05 | 0.98 | 0.18 | 1.024 | 0.508 | 57.65 | 6.0 |
| 11.3 | 0.59 | 1.01 | 0.78 | -0.28 | 1.17 | 1.00 | 1.07 | 0.29 | 1.034 | 0.522 | 59.79 | 6.8 |
| 11.4 | 0.60 | 1.02 | 0.75 | -0.25 | 0.95 | 1.10 | 1.00 | 0.07 | 1.019 | 0.497 | 57.45 | 6.3 |
| 11.5 | 0.82 | 1.11 | 0.87 | -0.23 | 1.03 | 1.08 | 1.01 | -0.03 | 1.078 | 0.481 | 56.11 | 5.6 |
| 11.6 | 0.91 | 1.13 | 1.01 | -0.19 | 1.04 | 1.25 | 1.12 | -0.04 | 1.128 | 0.504 | 59.20 | 5.8 |
| 11.7 | 0.86 | 1.07 | 0.93 | -0.06 | 1.19 | 1.29 | 1.22 | -0.11 | 1.120 | 0.550 | 65.17 | 6.6 |
| 11.8 | 0.84 | 1.15 | 0.76 | -0.12 | 1.27 | 1.25 | 1.23 | -0.05 | 1.111 | 0.562 | 67.24 | 7.1 |
| 11.9 | 0.88 | 1.22 | 0.97 | -0.05 | 1.05 | 1.35 | 1.13 | -0.12 | 1.137 | 0.518 | 62.43 | 6.0 |
| 12.0 | 0.94 | 1.14 | 0.84 | -0.03 | 1.26 | 1.53 | 1.29 | -0.05 | 1.150 | 0.591 | 71.94 | 7.5 |
| 12.5 | 0.93 | 1.01 | 0.80 | 0.01 | 1.14 | 1.31 | 1.08 | 0.02 | 1.096 | 0.536 | 67.94 | 6.4 |
| 13.0 | 0.98 | 0.92 | 0.95 | -0.02 | 1.21 | 1.14 | 0.95 | -0.05 | 1.096 | 0.501 | 65.96 | 5.6 |
| 13.5 | 0.85 | 0.93 | 0.92 | -0.03 | 1.10 | 1.09 | 1.07 | -0.06 | 1.074 | 0.506 | 69.29 | 5.8 |
| 14.0 | 0.83 | 0.88 | 0.85 | 0.03 | 0.95 | 1.26 | 1.11 | 0.00 | 1.062 | 0.520 | 73.83 | 6.1 |
| 14.5 | 0.98 | 0.83 | 0.95 | -0.03 | 0.74 | 1.12 | 1.04 | 0.00 | 1.062 | 0.456 | 67.06 | 4.8 |
| 15.0 | 1.12 | 0.83 | 0.97 | 0.00 | 0.93 | 1.00 | 0.85 | 0.00 | 1.077 | 0.430 | 65.36 | 4.3 |
| 15.5 | 1.16 | 0.90 | 1.07 | 0.01 | 0.90 | 0.90 | 0.93 | -0.04 | 1.104 | 0.413 | 64.82 | 4.0 |
| 16.0 | 1.15 | 1.00 | 1.07 | 0.00 | 0.95 | 0.89 | 0.90 | -0.01 | 1.114 | 0.410 | 66.43 | 3.9 |
| 16.5 | 1.14 | 0.94 | 1.13 | 0.00 | 1.03 | 0.94 | 0.90 | -0.02 | 1.118 | 0.427 | 71.40 | 4.3 |
| 17.0 | 1.01 | 1.02 | 1.07 | 0.12 | 0.92 | 0.84 | 0.92 | -0.02 | 1.096 | 0.408 | 70.37 | 3.9 |
| 17.5 | 1.09 | 1.12 | 1.04 | 0.08 | 0.89 | 0.84 | 0.98 | -0.05 | 1.118 | 0.404 | 71.59 | 3.9 |
| 18.0 | 1.10 | 1.06 | 1.09 | 0.09 | 0.85 | 0.78 | 0.86 | -0.01 | 1.107 | 0.375 | 68.37 | 3.3 |
| 18.5 | 1.22 | 1.09 | 0.97 | 0.06 | 0.91 | 0.77 | 0.82 | 0.10 | 1.111 | 0.373 | 70.02 | 3.3 |
| 19.0 | 1.13 | 1.21 | 1.19 | -0.02 | 0.87 | 0.71 | 0.77 | 0.07 | 1.138 | 0.344 | 66.22 | 3.0 |
| 19.5 | 1.31 | 1.34 | 1.34 | -0.05 | 0.85 | 0.80 | 0.80 | 0.06 | 1.202 | 0.340 | 67.14 | 3.2 |
| 20.0 | 1.32 | 1.39 | 1.32 | -0.03 | 0.84 | 0.78 | 0.90 | 0.00 | 1.210 | 0.346 | 70.23 | 3.3 |
| 20.5 | 1.43 | 1.56 | 1.51 | -0.05 | 1.00 | 0.92 | 1.00 | 0.00 | 1.281 | 0.380 | 78.94 | 4.2 |
| 21.0 | 1.63 | 1.69 | 1.57 | 0.02 | 1.27 | 1.06 | 1.15 | 0.04 | 1.347 | 0.431 | 91.68 | 5.4 |
| 21.5 | 1.87 | 1.67 | 1.41 | -0.08 | 1.79 | 1.82 | 1.44 | 0.03 | 1.415 | 0.594 | 129.38 | 8.5 |
| 22.0 | 1.05 | 0.86 | 1.36 | -0.05 | 1.56 | 1.90 | 1.54 | -0.07 | 1.242 | 0.671 | 149.60 | 9.4 |
| 22.5 | 1.02 | 1.15 | 1.04 | 0.07 | 1.87 | 1.79 | 1.97 | -0.11 | 1.271 | 0.739 | 168.51 | 10.9 |
| 23.0 | 1.20 | 1.00 | 1.21 | 0.18 | 1.90 | 1.70 | 1.67 | 0.09 | 1.271 | 0.692 | 161.26 | 9.9 |
| 23.5 | 0.86 | 0.73 | 0.67 | 0.02 | 1.89 | 1.85 | 1.74 | -0.02 | 1.169 | 0.782 | 186.34 | 12.1 |
| 24.0 | 0.46 | 0.45 | 0.68 | -0.04 | 2.42 | 2.03 | 2.03 | -0.14 | 1.173 | 0.920 | 223.77 | 15.7 |
| 24.5 | 0.24 | 0.22 | 0.25 | -0.01 | 2.07 | 2.19 | 2.10 | -0.08 | 1.088 | 0.974 | 241.77 | 18.0 |

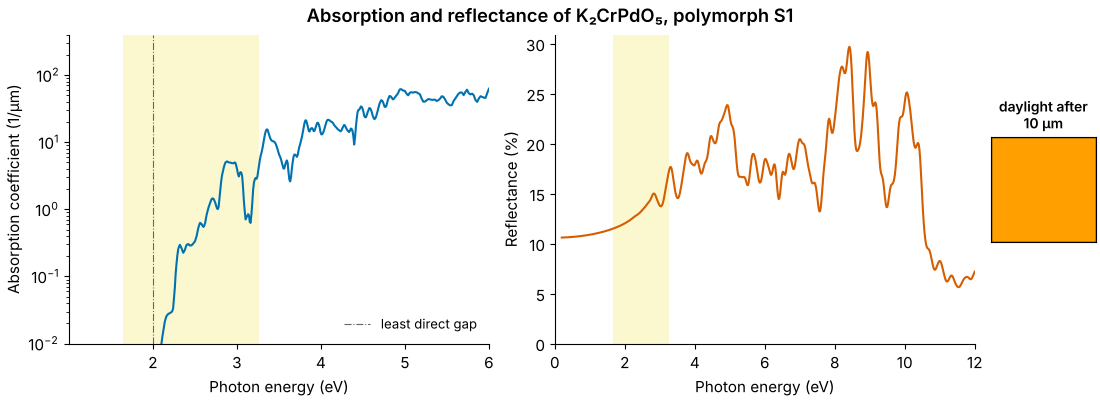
The absorption coefficient of the mean permittivity (left), and the reflectance face on as a mean over polarisations, smoothed by 0.05 eV (middle), moved up by 1.25 eV to HSE06's gap. Yellow marks the visible range. The square is the colour of daylight after 10 µm of the crystal, with no loss to reflection.

Daylight that has passed 10 µm of the crystal has the CIELAB coordinates L* 77, a* 37, b* 125, which is orange. With no shift it has L* 0, a* 3, b* 1, which is black. Daylight and the eye are the CIE's standards, D65 and the observer of 1931.

These are the most prominent peaks of the mean ε₂ between bands below 12 eV, after smoothing by 0.1 eV. The shares are those of the transitions within 0.25 eV of each, by the shells on which they start and end.

| Energy (eV) | ε₂ | Largest shares |
| --- | --- | --- |
| 3.38 | 1.22 | Pd d → Cr d 38%, Pd d → O p 20% and O p → Cr d 15% |
| 4.94 | 4.73 | O p → Cr d 35%, O p → O p 17% and Pd d → Cr d 12% |
| 7.00 | 3.80 | O p → Cr d 30%, O p → O p 22% and O p → Pd d 10% |
| 8.12 | 4.79 | O p → Cr d 35% and O p → O p 21% |
| 8.84 | 3.32 | O p → Cr d 31% and O p → O p 20% |
| 9.80 | 2.52 | O p → Cr d 23%, O p → O p 16% and Cr d → Cr d 12% |

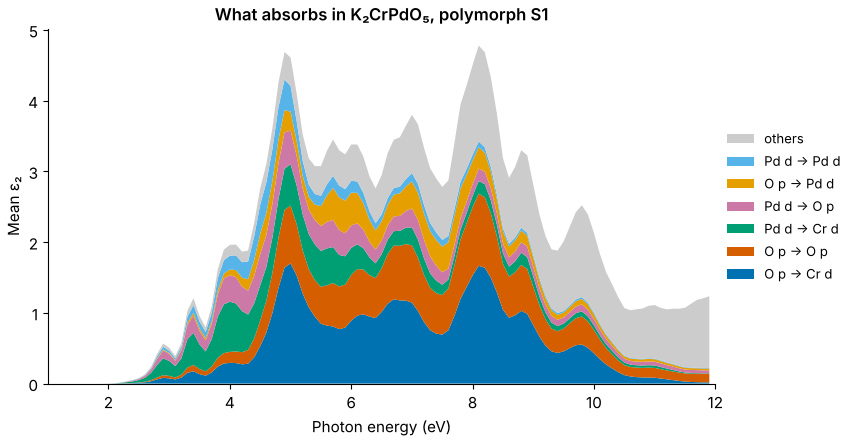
The mean ε₂, moved up by 1.25 eV to HSE06's gap, smoothed by 0.1 eV and split by the shells on which its transitions start and end. The shares are those at the coarser mesh's points, by the states' weights in the atoms' spheres.

#### Energy loss and films

A fast electron loses energy in proportion to −Im(1/ε), which peaks at a plasmon, where ε₁ passes through zero. A peak at which ε₁ stays far from zero comes from transitions between bands, and the main plasmon can lie above the range shown. Local fields, which are left out, move such peaks, and transitions above 30 eV count here only by their static part.

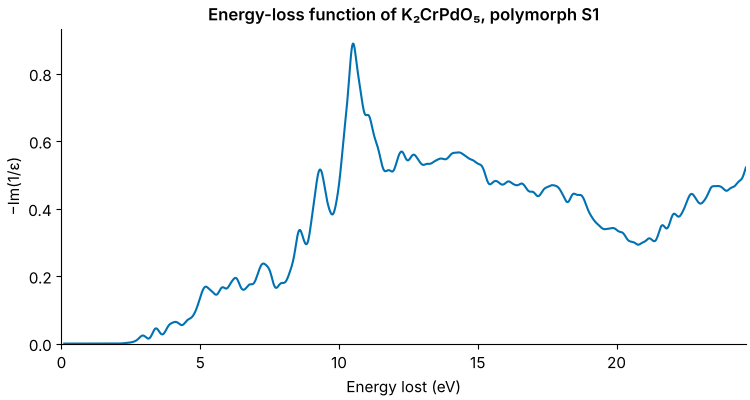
The loss function of the mean permittivity, as fast electrons would see it at small angles, moved up by 1.25 eV to HSE06's gap, smoothed by 0.1 eV.

| Peak (eV) | −Im(1/ε) | ε₁ there | ε₂ there |
| --- | --- | --- | --- |
| 9.32 | 0.52 | 0.52 | 1.94 |
| 10.52 | 0.89 | 0.27 | 0.97 |

A free-standing film of thickness d passes the share |(1 − r²) e^(iδ) / (1 − r² e^(2iδ))|² of the light, with r = (√ε − 1)/(√ε + 1) and δ = 2π √ε d/λ. The table gives it in %, for the mean permittivity.

| Wavelength (nm) | 50 nm | 200 nm | 1000 nm |
| --- | --- | --- | --- |
| 193 | 11.8 | 0.0 | 0.0 |
| 248 | 4.3 | 0.0 | 0.0 |
| 355 | 46.5 | 16.7 | 0.1 |
| 405 | 51.9 | 42.4 | 2.7 |
| 486 | 57.2 | 69.3 | 47.7 |
| 589 | 66.2 | 62.9 | 96.9 |
| 656 | 70.4 | 76.7 | 77.1 |
| 1064 | 85.4 | 78.2 | 77.9 |
| 1550 | 92.4 | 64.9 | 65.5 |
| 2500 | 96.9 | 72.8 | 66.5 |

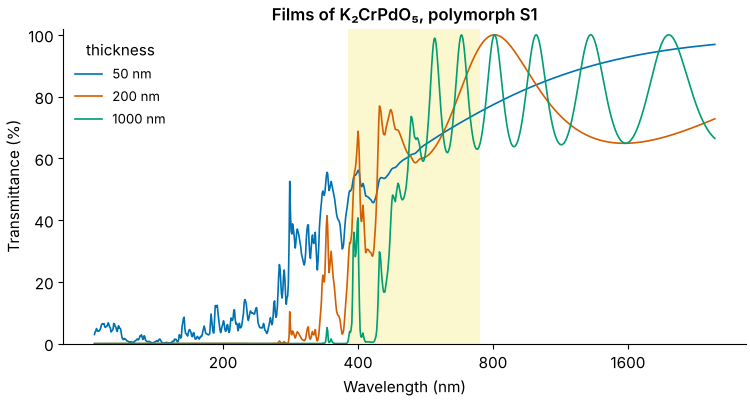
The transmittance of free-standing films of fine grains, with their interference fringes, moved up by 1.25 eV to HSE06's gap. Yellow marks the visible range.

#### Refractive index

Under the gap the principal indices are the roots of the tensor's eigenvalues, and the birefringence is the greatest less the least. The lattice's part, which lowers the index in the infrared, is left out.

| Wavelength (nm) | Least | Middle | Greatest | Mean | Birefringence |
| --- | --- | --- | --- | --- | --- |
| 656 | 1.988 | 2.042 | 2.114 | 2.048 | 0.126 |
| 1064 | 1.946 | 1.984 | 2.048 | 1.993 | 0.102 |
| 1550 | 1.934 | 1.969 | 2.030 | 1.978 | 0.096 |
| 2500 | 1.928 | 1.961 | 2.021 | 1.970 | 0.094 |
| 5000 | 1.925 | 1.957 | 2.017 | 1.966 | 0.092 |

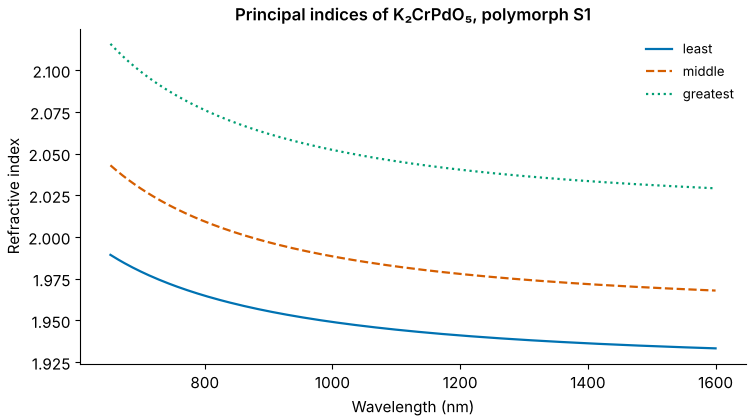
The three principal refractive indices where the crystal doesn't absorb by direct transitions, moved up by 1.25 eV to HSE06's gap. The lattice's part is left out.

Up to 1.50 eV the mean permittivity fits Sellmeier's form n² = 2.4725 + 1.3904 λ²/(λ² − 0.08268), with λ in µm, and misses by 3.4e-05 as a root mean square. From it come the group index, n − λ dn/dλ, and the dispersion of the group velocity, λ³/(2πc²) d²n/dλ². The lattice's part, which turns the dispersion negative in the infrared, is left out.

| Wavelength (nm) | Index | Group index | Dispersion (fs²/mm) |
| --- | --- | --- | --- |
| 1064 | 1.993 | 2.052 | 367 |
| 1550 | 1.978 | 2.004 | 223 |
| 2500 | 1.970 | 1.980 | 129 |

#### Excitons

The gap is indirect, so this is the exciton between the two band edges, and not the one that light makes directly. The band structure's run gave the edges' curvatures along x, y and z, as inverse masses in units of the free electron's: 0.000, 1.774, 0.010 for holes and 0.152, 0.037, 0.131 for electrons. Their means are 0.595 and 0.107, so the reduced mass is μ = 1/(0.595 + 0.107) = 1.426. With the electronic permittivity ε = 3.86, the hydrogen model binds an exciton by 13.606 eV × μ/ε² = 1300 meV, at a radius of 0.529 Å × ε/μ = 1.4 Å. That radius is under 8 Å, the least at which the model is trusted here, so the number only says that the exciton is tightly bound.

#### As a solar absorber

A film of thickness d with a mirror behind it absorbs the share 1 − exp(−2αd) of each energy in the standard spectrum AM1.5G (ASTM G173, 1000 W/m²), which gives its short-circuit current J. Its dark current is taken as the emission of a perfect absorber with its gap of 1.9930 eV, without spin–orbit coupling, at 300 K: J₀ = 2πq (kT)³ (x² + 2x + 2) exp(−x)/(h³c²) = 5.51e-28 mA/cm², with q the electron's charge and x the gap over kT. So a weak edge lowers the current, and isn't allowed to raise the open-circuit voltage, V = kT ln(J/J₀ + 1)/q. The efficiency is the greatest power on the diode's curve, J × V × the fill factor, over the sunlight's. All the sunlight above the gap would give 14.7 mA/cm² and 23.0%, which is Shockley and Queisser's limit. Defects, reflection and transport are left out.

| Thickness (nm) | J (mA/cm²) | Share of the light above the gap (%) | V (V) | Fill factor | Efficiency (%) |
| --- | --- | --- | --- | --- | --- |
| 50 | 1.50 | 10 | 1.633 | 0.920 | 2.2 |
| 100 | 2.44 | 17 | 1.646 | 0.920 | 3.7 |
| 200 | 3.64 | 25 | 1.656 | 0.920 | 5.5 |
| 500 | 5.45 | 37 | 1.666 | 0.921 | 8.4 |
| 1000 | 6.95 | 47 | 1.673 | 0.921 | 10.7 |
| 2000 | 8.43 | 57 | 1.678 | 0.921 | 13.0 |
| 5000 | 9.99 | 68 | 1.682 | 0.921 | 15.5 |

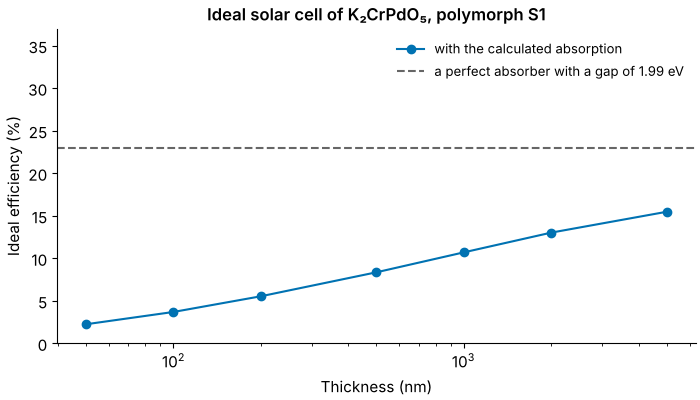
An ideal solar cell's efficiency against the film's thickness, with two passes of the light and a perfect absorber's dark current.

#### Error bars

Each value was found again from the coarser mesh's spectrum, and with the gap raised by its own error bar. Its error bar is the root of the sum of the two changes' squares. That covers the sampling of the Brillouin zone alone. The last column has each value with r²SCAN+rVV10's own gap, and so shows how much it hangs on the functional. Neither covers excitons, local fields or the lattice's motion.

|  | Finer mesh | Coarser mesh | Gap raised by its error bar | ± | With no shift |
| --- | --- | --- | --- | --- | --- |
| Mean electronic permittivity after the shift | 3.863 | 3.887 | 3.861 | 0.024 | 4.544 |
| Least principal permittivity | 3.701 | 3.716 | 3.699 | 0.015 | 4.282 |
| Greatest principal permittivity | 4.063 | 4.097 | 4.061 | 0.034 | 4.842 |
| Mean index at 1064 nm | 1.9926 | 1.9988 | 1.9922 | 0.0062 | – |
| Birefringence at 1064 nm without local fields | 0.1017 | 0.1061 | 0.1015 | 0.0044 | – |
| Energy at which absorption first reaches 1 per µm (eV) | 2.656 | 2.621 | 2.658 | 0.035 | 1.550 |
| Absorption 0.5 eV above the least direct gap (1/µm) | 0.33 | 0.38 | 0.34 | 0.04 | 0.16 |
| Absorption 1 eV above the least direct gap (1/µm) | 4.06 | 3.86 | 4.14 | 0.21 | 2.27 |
| Ideal solar efficiency of a 500 nm film (%) | 8.36 | 8.38 | 8.31 | 0.05 | 11.83 |
| Ideal solar efficiency of a 2 µm film (%) | 13.02 | 13.19 | 12.96 | 0.18 | 16.27 |
| Solar limit of a perfect absorber with the same gap (%) | 22.99 | 22.99 | 22.91 | 0.08 | 24.82 |
| Reflectance at 589 nm (%) | 12.24 | 12.33 | 12.23 | 0.09 | 18.93 |

The error bar of HSE06's gaps is the 0.0037 eV between its two meshes, and covers the mesh alone.

#### Limits

The shift rests on HSE06. Another hybrid can give another gap, which the error bars don't cover.

The exciton's radius is too small for the hydrogen model, so its binding is only a rough size.

Local fields differ between the axes, so they can change the birefringence by far more than its error bar here. A self-consistent response to a field includes them, and this spectrum doesn't.

HSE06's gap may not have fully settled, since a run with more cycles gives a slightly different one. The error bars don't cover that.



Further known sources of error: the limited number of empty bands; the electrons' incomplete convergence.

## Carrier masses of K2CrPdO5 (S1)

The bands are VASP's, in r²SCAN, with a Hubbard U where the polymorph has one.

The values are those of state S1, which stands for the polymorph.

### The bands

The cell, in Å, is the one relaxed in r²SCAN+rVV10, with 36 atoms. Tensors below are in its Cartesian frame, directions in square brackets are the nearest short multiples of its vectors, within 8°, and k-points are fractions of its reciprocal vectors.

```
    0.0000    -5.5696     0.0000
   -8.3975     0.0000    -0.0439
    2.4153     0.0000   -12.8885
```

The density was found in r²SCAN without spin–orbit coupling, in VASP, with plane waves to 500 eV on a 5×3×2 mesh. rVV10, which serves the forces, is left out.

VASP printed these iterations, with the energy, its change and the residuals:

```
       N       E                     dE             d eps       ncg     rms          rms(c)
DAV:   1    -0.404626964140E+03   -0.40463E+03   -0.79588E+00  7920   0.350E+01    0.109E+01
DAV:   2    -0.407690925108E+03   -0.30640E+01   -0.82059E+00  8592   0.583E+01    0.231E+01
DAV:   3    -0.402850519107E+03    0.48404E+01   -0.52778E+00  7856   0.512E+01    0.336E+00
DAV:   4    -0.402903040746E+03   -0.52522E-01   -0.94830E-01  8800   0.577E+00    0.225E+00
DAV:   5    -0.402879295495E+03    0.23745E-01   -0.12544E-01  8592   0.393E+00    0.122E+00
DAV:   6    -0.402878464158E+03    0.83134E-03   -0.47265E-02  8720   0.395E+00    0.954E-01
DAV:   7    -0.402873201379E+03    0.52628E-02   -0.12077E-02  8952   0.159E+00    0.524E-01
DAV:   8    -0.402871986351E+03    0.12150E-02   -0.32352E-03  7680   0.727E-01    0.305E-01
DAV:   9    -0.402871531885E+03    0.45447E-03   -0.15797E-03  7808   0.439E-01    0.103E-01
DAV:  10    -0.402871487022E+03    0.44863E-04   -0.22985E-04  4208   0.222E-01    0.436E-02
DAV:  11    -0.402871493099E+03   -0.60773E-05   -0.14437E-04  3512   0.111E-01    0.319E-02
DAV:  12    -0.402871478673E+03    0.14426E-04   -0.62793E-05  3120   0.121E-01    0.171E-02
DAV:  13    -0.402871478283E+03    0.38958E-06   -0.39020E-05  2976   0.803E-02
   1 F= -.40287148E+03 E0= -.40287148E+03  d E =-.626689E-47
```

Transport needs the bands' slopes within a few kT of each edge, which a uniform mesh smooths over where a valley is narrow. So the levels were found on an 8×6×4 mesh, and its spacing was then halved, up to three times, wherever a band bends sharply near an edge. That gave 156 distinct k-points, 70 of them on the uniform mesh. 4 valence and 12 conduction bands come within 1.2 eV of the edges, and BoltzTraP2 fitted each by a Fourier series that reaches 95 Å in real space. The density, the levels and the fit took 5066 s on 16 CPUs (AMD EPYC).

These are the levels in eV that VASP returned at those k-points, beginning with the nearest to either edge. V1 is the highest valence level and C1 the lowest conduction level.

| k | V3 | V2 | V1 | C1 | C2 | C3 |
| --- | --- | --- | --- | --- | --- | --- |
| (0, 0.167, −0.125) | 2.1264 | 2.8126 | 3.0574 | 3.8532 | 3.9578 | 4.1854 |
| (0, 0, 0) | 2.1266 | 2.8148 | 3.0573 | 3.8666 | 3.9752 | 4.1883 |
| (0, 0.167, 0) | 2.1264 | 2.8127 | 3.0573 | 3.8515 | 3.9599 | 4.1868 |
| (0, 0.167, −0.25) | 2.1267 | 2.8125 | 3.0573 | 3.8598 | 3.9494 | 4.1890 |
| (0, 0.333, −0.25) | 2.1218 | 2.8081 | 3.0573 | 3.8287 | 3.9208 | 4.1810 |
| (0, 0, 0.125) | 2.1267 | 2.8147 | 3.0573 | 3.8694 | 3.9714 | 4.1910 |
| (0, 0.083, 0) | 2.1266 | 2.8142 | 3.0573 | 3.8625 | 3.9711 | 4.1880 |
| (0, 0.083, −0.125) | 2.1267 | 2.8142 | 3.0573 | 3.8648 | 3.9682 | 4.1884 |
| (0, 0.25, −0.25) | 2.1253 | 2.8103 | 3.0573 | 3.8440 | 3.9354 | 4.1846 |
| (0, 0.25, −0.125) | 2.1249 | 2.8105 | 3.0573 | 3.8378 | 3.9431 | 4.1823 |
| (0, 0, 0.25) | 2.1269 | 2.8146 | 3.0572 | 3.8771 | 3.9614 | 4.1980 |
| (0, 0.333, 0) | 2.1213 | 2.8084 | 3.0572 | 3.8214 | 3.9298 | 4.1822 |
| (0, 0.083, 0.125) | 2.1269 | 2.8142 | 3.0572 | 3.8659 | 3.9664 | 4.1930 |
| (0, 0.083, −0.25) | 2.1269 | 2.8140 | 3.0572 | 3.8719 | 3.9590 | 4.1935 |
| (0, 0.25, 0) | 2.1249 | 2.8106 | 3.0572 | 3.8364 | 3.9447 | 4.1847 |
| (0, 0.25, −0.375) | 2.1259 | 2.8102 | 3.0572 | 3.8526 | 3.9248 | 4.1904 |
| (0, 0.333, −0.375) | 2.1225 | 2.8080 | 3.0572 | 3.8367 | 3.9111 | 4.1853 |
| (0, 0.333, −0.125) | 2.1213 | 2.8082 | 3.0572 | 3.8228 | 3.9281 | 4.1796 |
| (0, 0.417, −0.25) | 2.1157 | 2.8064 | 3.0572 | 3.8180 | 3.9095 | 4.1795 |
| (0, 0.333, 0.5) | 2.1229 | 2.8080 | 3.0571 | 3.8420 | 3.9048 | 4.1904 |
| (0, 0.5, 0.25) | 2.1089 | 2.8058 | 3.0571 | 3.8148 | 3.9044 | 4.1812 |
| (0, 0.5, 0.5) | 2.1094 | 2.8057 | 3.0571 | 3.8254 | 3.8922 | 4.1829 |
| (0, 0.083, 0.25) | 2.1272 | 2.8141 | 3.0571 | 3.8740 | 3.9561 | 4.2018 |
| (0, 0.167, 0.125) | 2.1268 | 2.8127 | 3.0571 | 3.8552 | 3.9548 | 4.1935 |
| (0, 0.167, −0.375) | 2.1271 | 2.8123 | 3.0571 | 3.8690 | 3.9379 | 4.1959 |
| (0, 0.25, 0.125) | 2.1253 | 2.8106 | 3.0571 | 3.8401 | 3.9396 | 4.1917 |
| (0, 0.25, 0.5) | 2.1263 | 2.8102 | 3.0571 | 3.8587 | 3.9175 | 4.1972 |
| (0, 0.417, 0) | 2.1154 | 2.8066 | 3.0571 | 3.8104 | 3.9188 | 4.1802 |
| (0, 0.417, 0.5) | 2.1170 | 2.8063 | 3.0571 | 3.8298 | 3.8956 | 4.1850 |
| (0, 0.417, −0.375) | 2.1164 | 2.8063 | 3.0571 | 3.8254 | 3.9007 | 4.1821 |
| (0, 0.417, −0.125) | 2.1152 | 2.8065 | 3.0571 | 3.8122 | 3.9166 | 4.1786 |
| (0, 0.5, 0.375) | 2.1093 | 2.8057 | 3.0571 | 3.8219 | 3.8960 | 4.1825 |
| (0, 0.167, 0.25) | 2.1272 | 2.8126 | 3.0570 | 3.8633 | 3.9445 | 4.2030 |
| (0, 0.167, 0.5) | 2.1275 | 2.8124 | 3.0570 | 3.8754 | 3.9305 | 4.2037 |
| (0, 0.333, 0.25) | 2.1224 | 2.8082 | 3.0570 | 3.8321 | 3.9161 | 4.1932 |
| (0, 0.5, 0) | 2.1082 | 2.8060 | 3.0570 | 3.8065 | 3.9149 | 4.1794 |
| (0, 0, 0.375) | 2.1272 | 2.8145 | 3.0570 | 3.8869 | 3.9496 | 4.2068 |
| (0, 0.083, 0.375) | 2.1274 | 2.8140 | 3.0570 | 3.8835 | 3.9446 | 4.2111 |
| (0, 0.083, −0.375) | 2.1272 | 2.8139 | 3.0570 | 3.8815 | 3.9472 | 4.2014 |
| (0, 0.167, 0.375) | 2.1275 | 2.8125 | 3.0570 | 3.8724 | 3.9338 | 4.2085 |
| (0, 0.25, 0.25) | 2.1259 | 2.8105 | 3.0570 | 3.8480 | 3.9298 | 4.1997 |
| (0, 0.25, 0.375) | 2.1263 | 2.8104 | 3.0570 | 3.8563 | 3.9201 | 4.2019 |
| (0, 0.333, 0.125) | 2.1218 | 2.8084 | 3.0570 | 3.8249 | 3.9252 | 4.1880 |
| (0, 0.333, 0.375) | 2.1229 | 2.8081 | 3.0570 | 3.8397 | 3.9072 | 4.1939 |
| (0, 0.417, 0.125) | 2.1159 | 2.8067 | 3.0570 | 3.8134 | 3.9150 | 4.1834 |
| (0, 0.417, 0.25) | 2.1165 | 2.8065 | 3.0570 | 3.8199 | 3.9068 | 4.1862 |
| (0, 0.417, 0.375) | 2.1170 | 2.8064 | 3.0570 | 3.8271 | 3.8984 | 4.1867 |
| (0, 0.5, 0.125) | 2.1083 | 2.8059 | 3.0570 | 3.8087 | 3.9119 | 4.1799 |
| (0, 0, 0.5) | 2.1272 | 2.8144 | 3.0569 | 3.8921 | 3.9436 | 4.2141 |
| (0, 0.083, 0.5) | 2.1275 | 2.8139 | 3.0569 | 3.8876 | 3.9400 | 4.2094 |
| (0.25, 0.5, 0) | 2.1995 | 2.6356 | 2.6939 | 3.7981 | 3.8759 | 4.1943 |
| (0.375, 0.5, 0) | 2.2466 | 2.4072 | 2.5690 | 3.7987 | 3.8413 | 4.1905 |
| (0.375, 0.5, 0.25) | 2.2466 | 2.4072 | 2.5692 | 3.8030 | 3.8387 | 4.1880 |
| (0.125, 0.5, 0) | 2.1379 | 2.7773 | 2.9302 | 3.8035 | 3.9040 | 4.1866 |
| (0.25, 0.5, 0.25) | 2.1997 | 2.6356 | 2.6939 | 3.8048 | 3.8700 | 4.1905 |
| (0.062, 0.5, 0) | 2.1149 | 2.7988 | 3.0239 | 3.8056 | 3.9120 | 4.1814 |
| (0.062, 0.5, 0.125) | 2.1153 | 2.7988 | 3.0239 | 3.8079 | 3.9093 | 4.1817 |
| (0.375, 0.5, 0.5) | 2.2461 | 2.4072 | 2.5693 | 3.8085 | 3.8346 | 4.1855 |
| (0.062, 0.417, 0) | 2.1219 | 2.7995 | 3.0239 | 3.8096 | 3.9161 | 4.1821 |
| (0.125, 0.5, 0.25) | 2.1386 | 2.7771 | 2.9302 | 3.8114 | 3.8952 | 4.1863 |
| (0.062, 0.417, −0.125) | 2.1218 | 2.7993 | 3.0240 | 3.8114 | 3.9141 | 4.1804 |
| (0.062, 0.417, 0.125) | 2.1225 | 2.7995 | 3.0239 | 3.8125 | 3.9124 | 4.1852 |
| (0.5, 0.5, 0) | 2.2593 | 2.4392 | 2.4392 | 3.8130 | 3.8130 | 4.2024 |
| (0.25, 0.5, 0.5) | 2.1999 | 2.6355 | 2.6938 | 3.8134 | 3.8621 | 4.1872 |
| (0.25, 0.333, 0) | 2.2040 | 2.6355 | 2.6963 | 3.8137 | 3.8919 | 4.1958 |
| (0.5, 0.5, 0.25) | 2.2585 | 2.4396 | 2.4396 | 3.8139 | 3.8139 | 4.2000 |
| (0.062, 0.5, 0.25) | 2.1159 | 2.7986 | 3.0239 | 3.8139 | 3.9021 | 4.1826 |
| (0.5, 0.5, 0.5) | 2.2577 | 2.4400 | 2.4400 | 3.8148 | 3.8148 | 4.1976 |
| (0.375, 0.333, 0) | 2.2551 | 2.4057 | 2.5715 | 3.8149 | 3.8578 | 4.1927 |
| (0.062, 0.417, −0.25) | 2.1222 | 2.7992 | 3.0240 | 3.8172 | 3.9072 | 4.1809 |
| (0.125, 0.333, 0) | 2.1458 | 2.7796 | 2.9304 | 3.8186 | 3.9193 | 4.1888 |
| (0.062, 0.417, 0.25) | 2.1232 | 2.7993 | 3.0238 | 3.8190 | 3.9045 | 4.1875 |
| (0.375, 0.333, −0.25) | 2.2542 | 2.4057 | 2.5719 | 3.8191 | 3.8558 | 4.1878 |
| (0.375, 0.333, 0.25) | 2.2562 | 2.4058 | 2.5718 | 3.8194 | 3.8524 | 4.1923 |
| (0.25, 0.333, −0.25) | 2.2033 | 2.6354 | 2.6963 | 3.8197 | 3.8870 | 4.1888 |
| (0.062, 0.333, 0) | 2.1276 | 2.8012 | 3.0240 | 3.8207 | 3.9271 | 4.1841 |
| (0.062, 0.5, 0.375) | 2.1164 | 2.7985 | 3.0239 | 3.8209 | 3.8940 | 4.1835 |
| (0.125, 0.5, 0.5) | 2.1391 | 2.7770 | 2.9302 | 3.8215 | 3.8843 | 4.1859 |
| (0.25, 0.333, 0.25) | 2.2055 | 2.6355 | 2.6964 | 3.8219 | 3.8826 | 4.1980 |
| (0.062, 0.333, −0.125) | 2.1275 | 2.8010 | 3.0241 | 3.8220 | 3.9255 | 4.1813 |
| (0.062, 0.333, 0.125) | 2.1281 | 2.8012 | 3.0239 | 3.8241 | 3.9226 | 4.1896 |
| (0.062, 0.5, 0.5) | 2.1166 | 2.7985 | 3.0239 | 3.8244 | 3.8902 | 4.1837 |
| (0.062, 0.417, −0.375) | 2.1229 | 2.7991 | 3.0240 | 3.8245 | 3.8986 | 4.1830 |
| (0.375, 0.333, 0.5) | 2.2553 | 2.4058 | 2.5721 | 3.8252 | 3.8488 | 4.1876 |
| (0.125, 0.333, −0.25) | 2.1458 | 2.7794 | 2.9304 | 3.8256 | 3.9118 | 4.1852 |
| (0.062, 0.417, 0.375) | 2.1236 | 2.7992 | 3.0239 | 3.8261 | 3.8964 | 4.1876 |
| (0.062, 0.333, −0.25) | 2.1279 | 2.8009 | 3.0241 | 3.8278 | 3.9185 | 4.1822 |
| (0.125, 0.333, 0.25) | 2.1472 | 2.7796 | 2.9303 | 3.8287 | 3.9070 | 4.1969 |
| (0.062, 0.417, 0.5) | 2.1234 | 2.7991 | 3.0239 | 3.8288 | 3.8936 | 4.1857 |
| (0.062, 0, 0) | 2.1318 | 2.8075 | 3.0243 | 3.8659 | 3.9729 | 4.1899 |
| (0.062, 0.083, 0) | 2.1320 | 2.8070 | 3.0243 | 3.8619 | 3.9687 | 4.1895 |
| (0.062, 0, 0.125) | 2.1319 | 2.8075 | 3.0242 | 3.8687 | 3.9691 | 4.1924 |
| (0.062, 0.083, 0.125) | 2.1323 | 2.8070 | 3.0242 | 3.8652 | 3.9641 | 4.1945 |
| (0.062, 0.083, −0.125) | 2.1319 | 2.8070 | 3.0242 | 3.8641 | 3.9659 | 4.1897 |
| (0.062, 0.167, 0) | 2.1320 | 2.8055 | 3.0242 | 3.8508 | 3.9575 | 4.1884 |
| (0.062, 0.167, −0.125) | 2.1319 | 2.8054 | 3.0242 | 3.8524 | 3.9554 | 4.1867 |
| (0.062, 0, 0.25) | 2.1322 | 2.8074 | 3.0241 | 3.8763 | 3.9592 | 4.1991 |
| (0.062, 0.083, −0.25) | 2.1322 | 2.8068 | 3.0241 | 3.8711 | 3.9568 | 4.1945 |
| (0.062, 0.167, 0.125) | 2.1324 | 2.8055 | 3.0241 | 3.8545 | 3.9524 | 4.1949 |
| (0.062, 0.167, −0.25) | 2.1322 | 2.8052 | 3.0241 | 3.8590 | 3.9472 | 4.1899 |
| (0.062, 0.25, 0) | 2.1308 | 2.8033 | 3.0241 | 3.8357 | 3.9422 | 4.1864 |
| (0.062, 0.25, −0.375) | 2.1317 | 2.8030 | 3.0241 | 3.8517 | 3.9228 | 4.1909 |
| (0.062, 0.25, −0.25) | 2.1311 | 2.8031 | 3.0241 | 3.8432 | 3.9331 | 4.1856 |
| (0.062, 0.25, −0.125) | 2.1307 | 2.8032 | 3.0241 | 3.8371 | 3.9407 | 4.1837 |
| (0.5, 0.333, 0.25) | 2.2559 | 2.4417 | 2.4417 | 3.8291 | 3.8291 | 4.2004 |
| (0.062, 0.083, 0.25) | 2.1326 | 2.8069 | 3.0240 | 3.8731 | 3.9539 | 4.2031 |
| (0.062, 0.083, −0.375) | 2.1325 | 2.8067 | 3.0240 | 3.8807 | 3.9451 | 4.2019 |
| (0.062, 0.167, 0.25) | 2.1329 | 2.8054 | 3.0240 | 3.8625 | 3.9423 | 4.2040 |
| (0.062, 0.167, −0.375) | 2.1327 | 2.8052 | 3.0240 | 3.8681 | 3.9360 | 4.1964 |
| (0.062, 0.25, 0.125) | 2.1313 | 2.8034 | 3.0240 | 3.8394 | 3.9372 | 4.1932 |
| (0.062, 0.333, 0.5) | 2.1291 | 2.8008 | 3.0240 | 3.8410 | 3.9028 | 4.1909 |
| (0.062, 0.333, −0.375) | 2.1286 | 2.8007 | 3.0240 | 3.8358 | 3.9091 | 4.1860 |
| (0.062, 0, 0.375) | 2.1324 | 2.8073 | 3.0239 | 3.8860 | 3.9474 | 4.2077 |
| (0.062, 0, 0.5) | 2.1325 | 2.8073 | 3.0239 | 3.8913 | 3.9414 | 4.2149 |
| (0.062, 0.083, 0.375) | 2.1328 | 2.8067 | 3.0239 | 3.8826 | 3.9425 | 4.2118 |
| (0.062, 0.083, 0.5) | 2.1328 | 2.8067 | 3.0239 | 3.8868 | 3.9379 | 4.2097 |
| (0.062, 0.167, 0.375) | 2.1332 | 2.8053 | 3.0239 | 3.8715 | 3.9317 | 4.2086 |
| (0.062, 0.167, 0.5) | 2.1331 | 2.8052 | 3.0239 | 3.8745 | 3.9284 | 4.2038 |
| (0.062, 0.25, 0.25) | 2.1319 | 2.8033 | 3.0239 | 3.8471 | 3.9276 | 4.2006 |
| (0.062, 0.25, 0.375) | 2.1323 | 2.8031 | 3.0239 | 3.8554 | 3.9180 | 4.2022 |
| (0.062, 0.25, 0.5) | 2.1322 | 2.8030 | 3.0239 | 3.8577 | 3.9156 | 4.1974 |
| (0.062, 0.333, 0.375) | 2.1292 | 2.8009 | 3.0239 | 3.8387 | 3.9051 | 4.1945 |
| (0.062, 0.333, 0.25) | 2.1288 | 2.8011 | 3.0238 | 3.8312 | 3.9138 | 4.1943 |
| (0.5, 0.333, 0) | 2.2562 | 2.4413 | 2.4413 | 3.8295 | 3.8295 | 4.2035 |
| (0.25, 0.333, 0.5) | 2.2049 | 2.6354 | 2.6963 | 3.8303 | 3.8752 | 4.1908 |
| (0.5, 0.333, 0.5) | 2.2546 | 2.4423 | 2.4423 | 3.8304 | 3.8304 | 4.1973 |
| (0.5, 0.333, −0.25) | 2.2551 | 2.4419 | 2.4419 | 3.8307 | 3.8307 | 4.2003 |
| (0.125, 0.333, 0.5) | 2.1472 | 2.7793 | 2.9303 | 3.8383 | 3.8970 | 4.1920 |
| (0.25, 0.167, 0) | 2.2042 | 2.6355 | 2.7007 | 3.8452 | 3.9242 | 4.1995 |
| (0.375, 0.167, 0) | 2.2583 | 2.4035 | 2.5763 | 3.8476 | 3.8909 | 4.1993 |
| (0.125, 0.167, 0) | 2.1483 | 2.7839 | 2.9307 | 3.8490 | 3.9503 | 4.1924 |
| (0.375, 0.167, −0.25) | 2.2578 | 2.4035 | 2.5768 | 3.8515 | 3.8872 | 4.1931 |
| (0.25, 0.167, −0.25) | 2.2038 | 2.6354 | 2.7008 | 3.8517 | 3.9171 | 4.1942 |
| (0.375, 0.167, 0.25) | 2.2591 | 2.4036 | 2.5768 | 3.8521 | 3.8834 | 4.1996 |
| (0.25, 0.167, 0.25) | 2.2057 | 2.6354 | 2.7009 | 3.8541 | 3.9121 | 4.2071 |
| (0.125, 0.167, −0.25) | 2.1483 | 2.7838 | 2.9307 | 3.8569 | 3.9408 | 4.1921 |
| (0.375, 0.167, 0.5) | 2.2586 | 2.4036 | 2.5772 | 3.8587 | 3.8769 | 4.1940 |
| (0.125, 0.167, 0.25) | 2.1495 | 2.7839 | 2.9305 | 3.8603 | 3.9357 | 4.2065 |
| (0.25, 0, 0) | 2.2010 | 2.6356 | 2.7027 | 3.8610 | 3.9406 | 4.2027 |
| (0.5, 0.167, 0.25) | 2.2500 | 2.4459 | 2.4459 | 3.8612 | 3.8612 | 4.2024 |
| (0.5, 0.167, 0.5) | 2.2488 | 2.4468 | 2.4468 | 3.8615 | 3.8615 | 4.1978 |
| (0.5, 0.167, 0) | 2.2505 | 2.4453 | 2.4453 | 3.8627 | 3.8627 | 4.2075 |
| (0.5, 0.167, −0.25) | 2.2493 | 2.4461 | 2.4461 | 3.8630 | 3.8630 | 4.2021 |
| (0.375, 0, 0) | 2.2573 | 2.4028 | 2.5786 | 3.8641 | 3.9077 | 4.2055 |
| (0.125, 0, 0) | 2.1469 | 2.7860 | 2.9308 | 3.8643 | 3.9660 | 4.1939 |
| (0.25, 0.167, 0.5) | 2.2053 | 2.6353 | 2.7008 | 3.8645 | 3.9011 | 4.2006 |
| (0.375, 0, 0.25) | 2.2574 | 2.4028 | 2.5791 | 3.8681 | 3.9010 | 4.2015 |
| (0.25, 0, 0.25) | 2.2015 | 2.6355 | 2.7029 | 3.8689 | 3.9296 | 4.2053 |
| (0.125, 0.167, 0.5) | 2.1494 | 2.7837 | 2.9305 | 3.8720 | 3.9224 | 4.2039 |
| (0.125, 0, 0.25) | 2.1473 | 2.7859 | 2.9306 | 3.8743 | 3.9528 | 4.2019 |
| (0.375, 0, 0.5) | 2.2574 | 2.4029 | 2.5796 | 3.8756 | 3.8907 | 4.2009 |
| (0.5, 0, 0.5) | 2.2460 | 2.4489 | 2.4489 | 3.8769 | 3.8769 | 4.1985 |
| (0.5, 0, 0.25) | 2.2468 | 2.4480 | 2.4480 | 3.8782 | 3.8782 | 4.2039 |
| (0.5, 0, 0) | 2.2477 | 2.4471 | 2.4471 | 3.8795 | 3.8795 | 4.2106 |
| (0.25, 0, 0.5) | 2.2018 | 2.6354 | 2.7030 | 3.8818 | 3.9138 | 4.2127 |
| (0.125, 0, 0.5) | 2.1476 | 2.7858 | 2.9306 | 3.8891 | 3.9351 | 4.2163 |

BoltzTraP2 returned 3.0574 eV for the valence band's top and 3.7957 eV for the conduction band's bottom. Their difference is a gap of 0.738 eV, against 0.757 eV in the run that relaxed the cell, which had rVV10 and other settings. A semilocal gap is too narrow, and a hybrid functional widens it by mixing in exact exchange. In separate runs in our DFT code, the dielectric-dependent hybrid of r²SCAN made this state's gap 1.608 eV wider than r²SCAN did, so for transport the two sides were moved that much further apart. That matters only for carriers that heat excites across it, and leaves the masses as they are.

A series can swing between its points, so 40 further k-points beside the edges were calculated and kept out of the fit:

| k | V1 calculated | V1 fitted | C1 calculated | C1 fitted |
| --- | --- | --- | --- | --- |
| (0.004, −0.012, −0.011) | 3.0572 | 3.0572 | 3.8666 | 3.8665 |
| (−0.02, −0.009, 0.028) | 3.0540 | 3.0540 | 3.8666 | 3.8666 |
| (−0.012, 0.032, −0.071) | 3.0561 | 3.0561 | 3.8668 | 3.8668 |
| (−0.051, 0.059, 0.057) | 3.0351 | 3.0352 | 3.8649 | 3.8649 |
| (0.004, −0.012, 0.239) | 3.0571 | 3.0571 | 3.8761 | 3.8761 |
| (−0.02, −0.009, 0.278) | 3.0538 | 3.0539 | 3.8791 | 3.8790 |
| (−0.012, 0.032, 0.179) | 3.0559 | 3.0560 | 3.8719 | 3.8719 |
| (−0.051, 0.059, 0.307) | 3.0347 | 3.0348 | 3.8796 | 3.8796 |
| (0.004, −0.012, 0.489) | 3.0568 | 3.0568 | 3.8919 | 3.8919 |
| (−0.02, −0.009, −0.472) | 3.0536 | 3.0536 | 3.8917 | 3.8917 |
| (−0.012, 0.032, 0.429) | 3.0556 | 3.0557 | 3.8898 | 3.8898 |
| (−0.051, 0.059, −0.443) | 3.0348 | 3.0348 | 3.8877 | 3.8877 |
| (0.004, 0.155, −0.011) | 3.0572 | 3.0572 | 3.8533 | 3.8533 |
| (−0.02, 0.158, 0.028) | 3.0540 | 3.0540 | 3.8532 | 3.8532 |
| (−0.012, 0.199, −0.071) | 3.0560 | 3.0561 | 3.8462 | 3.8462 |
| (−0.051, 0.226, 0.057) | 3.0349 | 3.0350 | 3.8416 | 3.8416 |
| (0.004, 0.155, 0.239) | 3.0569 | 3.0569 | 3.8644 | 3.8644 |
| (−0.02, 0.158, 0.278) | 3.0537 | 3.0537 | 3.8668 | 3.8668 |
| (−0.012, 0.199, 0.179) | 3.0558 | 3.0558 | 3.8528 | 3.8528 |
| (−0.051, 0.226, 0.307) | 3.0347 | 3.0348 | 3.8563 | 3.8563 |
| (0.129, 0.488, −0.011) | 2.9232 | 2.9233 | 3.8034 | 3.8035 |
| (0.105, 0.491, 0.028) | 2.9653 | 2.9652 | 3.8044 | 3.8044 |
| (0.113, −0.468, −0.071) | 2.9524 | 2.9523 | 3.8054 | 3.8054 |
| (0.074, −0.441, 0.057) | 3.0110 | 3.0110 | 3.8076 | 3.8076 |
| (0.254, 0.488, −0.011) | 2.6908 | 2.6892 | 3.7981 | 3.7980 |
| (0.23, 0.491, 0.028) | 2.7103 | 2.7228 | 3.7989 | 3.7993 |
| (0.238, −0.468, −0.071) | 2.7043 | 2.7113 | 3.7998 | 3.8000 |
| (0.199, −0.441, 0.057) | 2.7645 | 2.7796 | 3.8025 | 3.8029 |
| (0.254, 0.488, 0.239) | 2.6907 | 2.6892 | 3.8043 | 3.8042 |
| (0.23, 0.491, 0.278) | 2.7102 | 2.7228 | 3.8072 | 3.8076 |
| (0.238, −0.468, 0.179) | 2.7042 | 2.7113 | 3.8027 | 3.8028 |
| (0.199, −0.441, 0.307) | 2.7644 | 2.7795 | 3.8120 | 3.8125 |
| (0.379, 0.488, −0.011) | 2.5650 | 2.5645 | 3.7990 | 3.7992 |
| (0.355, 0.491, 0.028) | 2.5903 | 2.5913 | 3.7980 | 3.7971 |
| (0.363, −0.468, −0.071) | 2.5823 | 2.5832 | 3.7992 | 3.7986 |
| (0.324, −0.441, 0.057) | 2.6238 | 2.6212 | 3.7995 | 3.7981 |
| (0.379, 0.488, 0.239) | 2.5652 | 2.5647 | 3.8029 | 3.8031 |
| (0.355, 0.491, 0.278) | 2.5904 | 2.5915 | 3.8036 | 3.8029 |
| (0.363, −0.468, 0.179) | 2.5824 | 2.5832 | 3.8012 | 3.8007 |
| (0.324, −0.441, 0.307) | 2.6239 | 2.6213 | 3.8067 | 3.8057 |

Over all the bands, weighted by how near each level is to its edge, the root mean square miss is 1.0 meV. The series overshoots the calculated edges by 2 meV at most.

### Valleys and band edges

A valley is a minimum of a band's distance from the gap. Minima with a barrier of under 15 meV between them count as one valley, which is placed at a point of symmetry if it holds one, and its depth is that of its lowest point. These lie within 0.3 eV of their edge. Copies are those that symmetry makes, less any that are joined in that way, and more copies or bands hold more carriers at the same energy.

| Carriers | k | Depth (eV) | Copies | Bands |
| --- | --- | --- | --- | --- |
| holes | (0, 0, 0) | 0.000 | 1 | 1 |
| holes | (0, 0, 0) | 0.243 | 1 | 1 |
| electrons | (0, 0.5, 0) | 0.000 | 1 | 1 |
| electrons | (0.5, 0.5, 0) | 0.017 | 1 | 1 |

The highest valence band is 0.62 eV wide among the calculated points, and the lowest conduction band 0.09 eV.

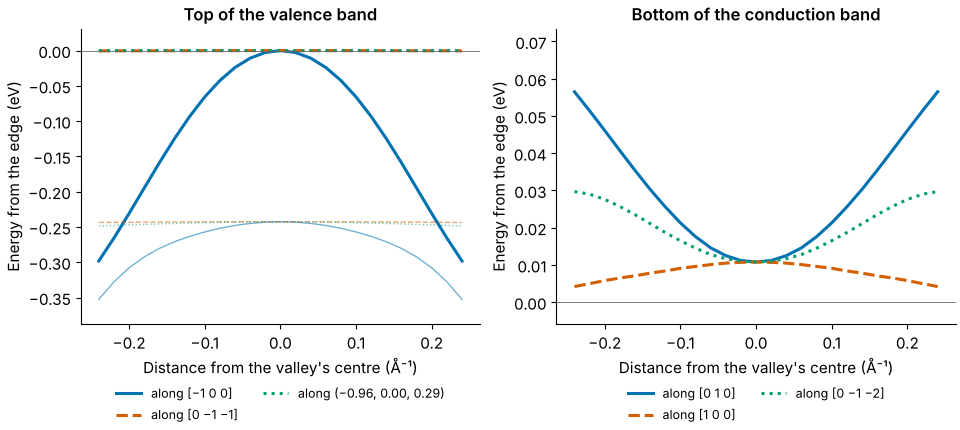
The interpolated bands of K2CrPdO5 (S1) near each edge, in r²SCAN, along the three principal axes of that side's conductivity. Thick lines are the band at the edge, and thin ones any of the next three that come into view. The two panels have their own scales.

The band at the holes' edge, in eV from that edge, through k = (0, 0, 0):

| Distance (Å⁻¹) | Along [−1 0 0] | Along [0 −1 −1] | Along (−0.96, 0.00, 0.29) |
| --- | --- | --- | --- |
| −0.24 | −0.2982 | −0.0005 | −0.0001 |
| −0.22 | −0.2657 | −0.0004 | −0.0001 |
| −0.20 | −0.2309 | −0.0004 | −0.0001 |
| −0.18 | −0.1949 | −0.0004 | −0.0001 |
| −0.16 | −0.1591 | −0.0003 | 0.0000 |
| −0.14 | −0.1249 | −0.0003 | 0.0000 |
| −0.12 | −0.0935 | −0.0002 | 0.0000 |
| −0.10 | −0.0658 | −0.0002 | 0.0000 |
| −0.08 | −0.0425 | −0.0001 | −0.0001 |
| −0.06 | −0.0240 | −0.0001 | −0.0001 |
| −0.04 | −0.0108 | −0.0001 | −0.0001 |
| −0.02 | −0.0028 | −0.0001 | −0.0001 |
| 0.00 | −0.0001 | −0.0001 | −0.0001 |
| 0.02 | −0.0028 | −0.0001 | −0.0001 |
| 0.04 | −0.0108 | −0.0001 | −0.0001 |
| 0.06 | −0.0240 | −0.0001 | −0.0001 |
| 0.08 | −0.0425 | −0.0001 | −0.0001 |
| 0.10 | −0.0658 | −0.0002 | 0.0000 |
| 0.12 | −0.0935 | −0.0002 | 0.0000 |
| 0.14 | −0.1249 | −0.0003 | 0.0000 |
| 0.16 | −0.1591 | −0.0003 | 0.0000 |
| 0.18 | −0.1949 | −0.0004 | −0.0001 |
| 0.20 | −0.2309 | −0.0004 | −0.0001 |
| 0.22 | −0.2657 | −0.0004 | −0.0001 |
| 0.24 | −0.2982 | −0.0005 | −0.0001 |

Its rise is its mean move away from the gap at ±0.04 Å⁻¹, and a parabola has m/mₑ = 3.81 eV Å² × k² over that rise. These masses are the fitted series' at this one point, and the next section's average over all the warm carriers.

| Along | Rise (meV) | Mass (mₑ) |
| --- | --- | --- |
| [−1 0 0] | 10.70 | 0.57 |
| [0 −1 −1] | 0.00 | flat |
| (−0.96, 0.00, 0.29) | 0.00 | flat |

The band at the electrons' edge, in eV from that edge, through k = (0, 0.5, 0):

| Distance (Å⁻¹) | Along [0 1 0] | Along [1 0 0] | Along [0 −1 −2] |
| --- | --- | --- | --- |
| −0.24 | 0.0565 | 0.0042 | 0.0297 |
| −0.22 | 0.0514 | 0.0050 | 0.0290 |
| −0.20 | 0.0461 | 0.0058 | 0.0276 |
| −0.18 | 0.0407 | 0.0065 | 0.0257 |
| −0.16 | 0.0354 | 0.0071 | 0.0235 |
| −0.14 | 0.0303 | 0.0078 | 0.0211 |
| −0.12 | 0.0256 | 0.0084 | 0.0187 |
| −0.10 | 0.0213 | 0.0091 | 0.0165 |
| −0.08 | 0.0176 | 0.0096 | 0.0145 |
| −0.06 | 0.0146 | 0.0101 | 0.0128 |
| −0.04 | 0.0125 | 0.0105 | 0.0117 |
| −0.02 | 0.0112 | 0.0107 | 0.0110 |
| 0.00 | 0.0108 | 0.0108 | 0.0108 |
| 0.02 | 0.0112 | 0.0107 | 0.0110 |
| 0.04 | 0.0125 | 0.0105 | 0.0117 |
| 0.06 | 0.0146 | 0.0101 | 0.0128 |
| 0.08 | 0.0176 | 0.0096 | 0.0145 |
| 0.10 | 0.0213 | 0.0091 | 0.0165 |
| 0.12 | 0.0256 | 0.0084 | 0.0187 |
| 0.14 | 0.0303 | 0.0078 | 0.0211 |
| 0.16 | 0.0354 | 0.0071 | 0.0235 |
| 0.18 | 0.0407 | 0.0065 | 0.0257 |
| 0.20 | 0.0461 | 0.0058 | 0.0276 |
| 0.22 | 0.0514 | 0.0050 | 0.0290 |
| 0.24 | 0.0565 | 0.0042 | 0.0297 |

Its rises and masses are found in the same way. A rise that is smaller than the fit's miss gives only a rough mass.

| Along | Rise (meV) | Mass (mₑ) |
| --- | --- | --- |
| [0 1 0] | 1.70 | 3.6 |
| [1 0 0] | −0.30 | bends towards the gap |
| [0 −1 −2] | 0.90 | 6.8 |

### Effective masses

The mass that counts for conduction averages over every valley and band that the carriers occupy. With one time τ between collisions, σ = ne²τ/m, so the calculated σ/τ and n give the tensor 1/m without any knowledge of τ.

For holes at 300 K, BoltzTraP2 returned these densities and conductivities, with σ/τ in 10¹⁶ S/(m s):

| Fermi level into the band (eV) | Holes per cm³ | xx | xy | xz | yy | yz | zz |
| --- | --- | --- | --- | --- | --- | --- | --- |
| −0.260 | 1.37×10¹⁶ | 0.0000 | 0.0000 | 0.0000 | 0.0664 | 0.0000 | 0.0000 |
| −0.240 | 2.98×10¹⁶ | 0.0000 | 0.0000 | 0.0000 | 0.1440 | 0.0000 | 0.0000 |
| −0.220 | 6.46×10¹⁶ | 0.0000 | 0.0000 | 0.0000 | 0.3121 | 0.0000 | 0.0000 |
| −0.200 | 1.40×10¹⁷ | 0.0000 | 0.0000 | 0.0000 | 0.6764 | 0.0000 | 0.0000 |
| −0.180 | 3.03×10¹⁷ | 0.0000 | 0.0000 | 0.0000 | 1.4656 | 0.0000 | 0.0000 |
| −0.160 | 6.57×10¹⁷ | 0.0000 | 0.0000 | 0.0000 | 3.1744 | 0.0000 | 0.0000 |
| −0.140 | 1.42×10¹⁸ | 0.0000 | 0.0000 | 0.0000 | 6.8694 | 0.0000 | 0.0000 |
| −0.120 | 3.07×10¹⁸ | 0.0000 | 0.0000 | 0.0000 | 14.8361 | 0.0000 | 0.0001 |
| −0.100 | 6.60×10¹⁸ | 0.0001 | 0.0000 | 0.0000 | 31.9080 | 0.0000 | 0.0002 |
| −0.080 | 1.41×10¹⁹ | 0.0002 | 0.0000 | 0.0001 | 68.0170 | 0.0000 | 0.0005 |
| −0.060 | 2.95×10¹⁹ | 0.0004 | 0.0000 | 0.0002 | 142.3520 | 0.0000 | 0.0010 |
| −0.040 | 5.96×10¹⁹ | 0.0009 | 0.0000 | 0.0003 | 287.4050 | 0.0000 | 0.0018 |

Between those rows, the 1.0×10¹⁷ holes per cm³ of a net doping of 10¹⁷ have this σ/τ, in the same unit:

```
    0.0000     0.0000     0.0000
    0.0000     0.4834     0.0000
    0.0000     0.0000     0.0000
```

Dividing by ne²/mₑ = 0.2818, also in that unit, gives 1/m in 1/mₑ:

```
    0.000     0.000     0.000
    0.000     1.715     0.000
    0.000     0.000     0.000
```

Its principal masses are 0.58 along [−1 0 0], over 30 along [0 −1 −1] and over 30 along (0.96, 0.00, −0.29). The conductivity mass of grains side by side is their harmonic mean, 1.75 mₑ. The Fermi level lies 0.209 eV from the edge, inside the gap, where one parabolic band of free electrons would hold 7.83×10¹⁵ per cm³. The density-of-states mass is therefore (1.00×10¹⁷/7.83×10¹⁵)^(2/3) = 5.46 mₑ.

With four different tenths of the k-points left out of the fit, though never the two at the edges, the conductivity mass is 1.747, 1.748, 1.747 and 1.748. Its largest change, 0.0019 mₑ, is taken as the error from the sampling.

For electrons at 300 K, BoltzTraP2 returned these densities and conductivities, with σ/τ in 10¹⁶ S/(m s):

| Fermi level into the band (eV) | Electrons per cm³ | xx | xy | xz | yy | yz | zz |
| --- | --- | --- | --- | --- | --- | --- | --- |
| −0.296 | 1.09×10¹⁶ | 0.0048 | 0.0000 | −0.0001 | 0.0013 | 0.0000 | 0.0007 |
| −0.276 | 2.36×10¹⁶ | 0.0103 | 0.0000 | −0.0003 | 0.0027 | 0.0000 | 0.0015 |
| −0.256 | 5.12×10¹⁶ | 0.0224 | 0.0000 | −0.0006 | 0.0059 | 0.0000 | 0.0032 |
| −0.236 | 1.11×10¹⁷ | 0.0486 | 0.0000 | −0.0013 | 0.0128 | 0.0000 | 0.0069 |
| −0.216 | 2.41×10¹⁷ | 0.1054 | 0.0000 | −0.0028 | 0.0278 | 0.0000 | 0.0149 |
| −0.196 | 5.21×10¹⁷ | 0.2284 | 0.0000 | −0.0062 | 0.0604 | 0.0000 | 0.0323 |
| −0.176 | 1.13×10¹⁸ | 0.4950 | 0.0000 | −0.0133 | 0.1308 | 0.0000 | 0.0700 |
| −0.156 | 2.45×10¹⁸ | 1.0721 | 0.0000 | −0.0289 | 0.2833 | 0.0000 | 0.1517 |
| −0.136 | 5.30×10¹⁸ | 2.3202 | 0.0000 | −0.0625 | 0.6133 | 0.0000 | 0.3282 |
| −0.116 | 1.15×10¹⁹ | 5.0120 | 0.0000 | −0.1348 | 1.3255 | 0.0000 | 0.7084 |
| −0.096 | 2.47×10¹⁹ | 10.7838 | 0.0000 | −0.2892 | 2.8552 | 0.0000 | 1.5222 |
| −0.076 | 5.30×10¹⁹ | 23.0063 | 0.0000 | −0.6130 | 6.1067 | 0.0000 | 3.2386 |

Between those rows, the 1.0×10¹⁷ electrons per cm³ of a net doping of 10¹⁷ have this σ/τ, in the same unit:

```
    0.043814     0.000000    -0.001181
    0.000000     0.011576     0.000000
   -0.001181     0.000000     0.006200
```

Dividing by ne²/mₑ = 0.2818, also in that unit, gives 1/m in 1/mₑ:

```
    0.15548     0.00000    -0.00419
    0.00000     0.04108     0.00000
   -0.00419     0.00000     0.02200
```

Its principal masses are 6.4 along [0 −1 0], 24 along [−1 0 0] and over 30 along [0 −1 −2]. The conductivity mass of grains side by side is their harmonic mean, 13.7 mₑ. The Fermi level lies 0.239 eV from the edge, inside the gap, where one parabolic band of free electrons would hold 2.42×10¹⁵ per cm³. The density-of-states mass is therefore (1.00×10¹⁷/2.42×10¹⁵)^(2/3) = 12.0 mₑ.

With four different tenths of the k-points left out of the fit, though never the two at the edges, the conductivity mass is 13.80, 13.73, 13.78 and 13.72. Its largest change, 0.073 mₑ, is taken as the error from the sampling. BoltzTraP2's four fits and sums, for both carriers, took 14 s on 4 CPUs (AMD EPYC).

Hotter carriers reach further from the edge, where a band is no longer a parabola and other valleys begin:

| Carriers | T (K) | Lightest | Middle | Heaviest | Conductivity mass | Density-of-states mass |
| --- | --- | --- | --- | --- | --- | --- |
| holes | 300 | 0.583 | over 30 | over 30 | 1.75 | 5.46 |
| holes | 600 | 0.621 | over 30 | over 30 | 1.86 | 3.52 |
| holes | 900 | 0.697 | over 30 | over 30 | 2.09 | 2.84 |
| electrons | 300 | 6.43 | 24.3 | over 30 | 13.7 | 12.0 |
| electrons | 600 | 11.6 | over 30 | over 30 | 23.4 | 9.75 |
| electrons | 900 | 17.4 | over 30 | over 30 | over 30 | 8.12 |

### The undoped crystal

A band holds carriers as N = 2(m kT/2πħ²)^(3/2) levels at its edge would, with m the density-of-states mass above. Heat then excites nᵢ = √(N_c N_v) exp(−E_g/2kT) of each kind. The gap is 0.738 + 1.608 = 2.346 eV, with the correction from the dielectric-dependent hybrid of r²SCAN, and is kept at its value for atoms at rest. Hybrids differ in how much exact exchange they mix in, and so in the gap. In the calculation of this polymorph's optics, HSE06 widens it by 1.993 − 0.742 = 1.251 eV. That would multiply nᵢ at 300 K by exp((1.608 − 1.251) eV/2kT), which is about 1000, and shows how uncertain nᵢ is.

| T (K) | N_c (per cm³) | N_v (per cm³) | E_g/2kT | nᵢ (per cm³) | Fermi level above the valence top (eV) |
| --- | --- | --- | --- | --- | --- |
| 300 | 1.04×10²¹ | 3.21×10²⁰ | 45.38 | 11.3 | 1.158 |
| 600 | 2.16×10²¹ | 4.69×10²⁰ | 22.69 | 1.41×10¹¹ | 1.134 |
| 900 | 3.02×10²¹ | 6.24×10²⁰ | 15.13 | 3.70×10¹⁴ | 1.112 |

### Limits

A mass's error bar is its largest change when a tenth of the k-points is left out of the fit. That covers the sampling alone, and not the functional or the model. Along [0 −1 −1] and (0.96, 0.00, −0.29) the holes' mass is over 3, so their motion that way would be by hopping, and band transport's values along it aren't to be believed. Two of the electrons' bands meet within 0.1 eV of the edge. The series rounds such a crossing, which can move the mass by more than its error bar. Spin–orbit coupling is left out of S1, though heavy elements make up much of a band edge in the run that relaxed the cell, so that side's mass is uncertain. No Boltzmann mobility is given for holes. It would need the static permittivity and the elastic constants of this cell from DFT. No Boltzmann mobility is given for electrons. The electrons' conductivity mass is over 3 electron masses, so they would go only about an atomic spacing between collisions, and band transport doesn't describe them. Whether the crystal can be doped is a question for its defects.

## Thermoelectric transport in K2CrPdO5 (S1)

The bands are VASP's, in r²SCAN, with a Hubbard U where the polymorph has one.

The values are those of state S1, which stands for the polymorph. The bands, and any rates of scattering, are those of the calculation of the carriers.

### From the bands alone

The Seebeck coefficient S is the mean entropy that a carrier takes with it, over its charge. It depends on how the time between collisions changes with energy, and not on its size, so with few carriers, all of one kind, the bands nearly settle it. Rigid bands are filled to each doping. Two simple models show how much it hangs on the scattering: one time for all carriers, and a rate in proportion to the density of states, as sound waves give. σ/τ is the conductivity for each second of that one time. A mean S is tr(σS)/tr σ, in which each direction counts by its conductivity, so off-diagonal terms can put it outside the three entries shown. The second model's rate can turn the sign of S, which is that model's doing and no prediction. Where heat excites about as many carriers as the doping gives, electrons and holes cancel in S, which then hangs on the gap and on the ratio of their times.

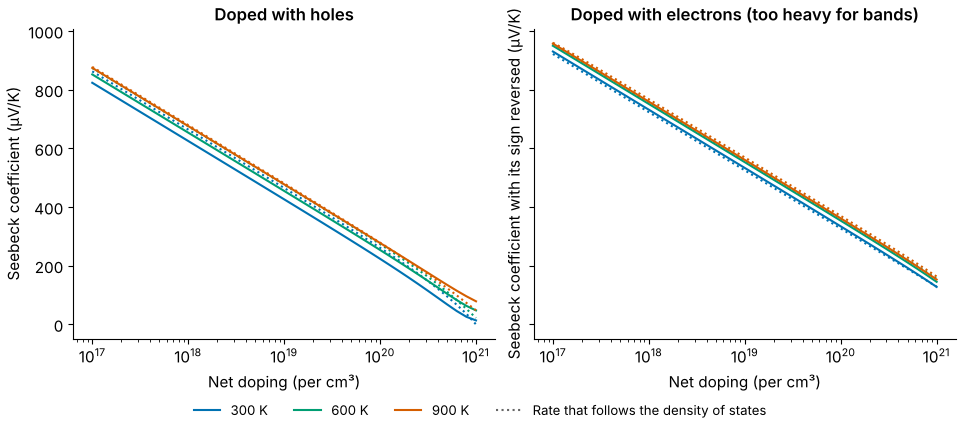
The Seebeck coefficient of K2CrPdO5 (S1) from its bands alone, for grains side by side. Solid lines give every carrier the same time between collisions, and dotted ones a rate of scattering in proportion to the density of states. Where the carriers are too heavy for bands, the values are only formal.

With holes, BoltzTraP2's sums give the following, with S in μV/K:

| T (K) | Net doping per cm³ | Fermi level into the band (eV) | S xx | S yy | S zz | Mean S | Mean S in the second model | σ/τ (S/(m s)) |
| --- | --- | --- | --- | --- | --- | --- | --- | --- |
| 300 | 10¹⁷ | −0.209 | +846 | +823 | +737 | +823 | +862 | 1.61×10¹⁵ |
| 300 | 3×10¹⁷ | −0.180 | +751 | +729 | +642 | +729 | +768 | 4.83×10¹⁵ |
| 300 | 10¹⁸ | −0.149 | +648 | +625 | +538 | +625 | +664 | 1.61×10¹⁶ |
| 300 | 3×10¹⁸ | −0.121 | +554 | +530 | +443 | +530 | +569 | 4.83×10¹⁶ |
| 300 | 10¹⁹ | −0.089 | +452 | +426 | +339 | +426 | +465 | 1.61×10¹⁷ |
| 300 | 3×10¹⁹ | −0.060 | +364 | +330 | +242 | +330 | +369 | 4.83×10¹⁷ |
| 300 | 10²⁰ | −0.024 | +287 | +223 | +132 | +223 | +261 | 1.60×10¹⁸ |
| 300 | 3×10²⁰ | +0.020 | +320 | +119 | +21 | +119 | +153 | 4.75×10¹⁸ |
| 300 | 10²¹ | +0.169 | +281 | +13 | +99 | +13 | 0 | 1.27×10¹⁹ |
| 600 | 10¹⁷ | −0.437 | +1149 | +852 | +780 | +852 | +874 | 1.51×10¹⁵ |
| 600 | 3×10¹⁷ | −0.380 | +1054 | +757 | +685 | +757 | +779 | 4.53×10¹⁵ |
| 600 | 10¹⁸ | −0.318 | +950 | +653 | +581 | +653 | +675 | 1.51×10¹⁶ |
| 600 | 3×10¹⁸ | −0.261 | +855 | +559 | +486 | +559 | +580 | 4.53×10¹⁶ |
| 600 | 10¹⁹ | −0.198 | +751 | +455 | +382 | +455 | +476 | 1.51×10¹⁷ |
| 600 | 3×10¹⁹ | −0.140 | +655 | +359 | +287 | +359 | +381 | 4.52×10¹⁷ |
| 600 | 10²⁰ | −0.072 | +547 | +253 | +182 | +253 | +273 | 1.50×10¹⁸ |
| 600 | 3×10²⁰ | +0.003 | +432 | +153 | +89 | +153 | +167 | 4.36×10¹⁸ |
| 600 | 10²¹ | +0.149 | +207 | +47 | +108 | +47 | +22 | 1.15×10¹⁹ |
| 900 | 10¹⁷ | −0.678 | +1047 | +874 | +754 | +874 | +878 | 1.35×10¹⁵ |
| 900 | 3×10¹⁷ | −0.592 | +974 | +780 | +736 | +780 | +783 | 4.05×10¹⁵ |
| 900 | 10¹⁸ | −0.499 | +873 | +676 | +642 | +676 | +679 | 1.35×10¹⁶ |
| 900 | 3×10¹⁸ | −0.414 | +778 | +581 | +548 | +581 | +585 | 4.04×10¹⁶ |
| 900 | 10¹⁹ | −0.320 | +674 | +477 | +445 | +477 | +480 | 1.35×10¹⁷ |
| 900 | 3×10¹⁹ | −0.233 | +578 | +382 | +351 | +382 | +385 | 4.02×10¹⁷ |
| 900 | 10²⁰ | −0.134 | +468 | +277 | +251 | +277 | +278 | 1.32×10¹⁸ |
| 900 | 3×10²⁰ | −0.031 | +357 | +180 | +174 | +180 | +175 | 3.81×10¹⁸ |
| 900 | 10²¹ | +0.127 | +192 | +78 | +160 | +78 | +48 | 1.02×10¹⁹ |

With four different tenths of the k-points left out of the fit, the mean S at 300 K and 10¹⁹ holes per cm³ is +426.1, +426.1, +426.1 and +426.1.

With electrons, which are too heavy for band transport, so that these are formal values, BoltzTraP2's sums give the following, with S in μV/K:

| T (K) | Net doping per cm³ | Fermi level into the band (eV) | S xx | S yy | S zz | Mean S | Mean S in the second model | σ/τ (S/(m s)) |
| --- | --- | --- | --- | --- | --- | --- | --- | --- |
| 300 | 10¹⁷ | −0.239 | −925 | −955 | −922 | −930 | −922 | 2.05×10¹⁴ |
| 300 | 3×10¹⁷ | −0.211 | −830 | −860 | −828 | −835 | −827 | 6.16×10¹⁴ |
| 300 | 10¹⁸ | −0.180 | −726 | −756 | −724 | −732 | −723 | 2.05×10¹⁵ |
| 300 | 3×10¹⁸ | −0.151 | −632 | −662 | −629 | −637 | −629 | 6.16×10¹⁵ |
| 300 | 10¹⁹ | −0.120 | −528 | −558 | −525 | −533 | −525 | 2.05×10¹⁶ |
| 300 | 3×10¹⁹ | −0.091 | −433 | −463 | −431 | −438 | −430 | 6.13×10¹⁶ |
| 300 | 10²⁰ | −0.059 | −328 | −359 | −327 | −334 | −327 | 2.02×10¹⁷ |
| 300 | 3×10²⁰ | −0.029 | −231 | −264 | −233 | −238 | −232 | 5.84×10¹⁷ |
| 300 | 10²¹ | +0.010 | −118 | −156 | −133 | −127 | −128 | 1.70×10¹⁸ |
| 600 | 10¹⁷ | −0.516 | −942 | −968 | −959 | −950 | −956 | 1.20×10¹⁴ |
| 600 | 3×10¹⁷ | −0.459 | −848 | −873 | −865 | −855 | −862 | 3.61×10¹⁴ |
| 600 | 10¹⁸ | −0.397 | −744 | −769 | −761 | −751 | −758 | 1.20×10¹⁵ |
| 600 | 3×10¹⁸ | −0.340 | −649 | −674 | −666 | −657 | −663 | 3.61×10¹⁵ |
| 600 | 10¹⁹ | −0.278 | −545 | −571 | −563 | −553 | −559 | 1.20×10¹⁶ |
| 600 | 3×10¹⁹ | −0.221 | −450 | −476 | −468 | −458 | −465 | 3.59×10¹⁶ |
| 600 | 10²⁰ | −0.158 | −346 | −371 | −364 | −353 | −360 | 1.18×10¹⁷ |
| 600 | 3×10²⁰ | −0.099 | −249 | −274 | −268 | −257 | −264 | 3.44×10¹⁷ |
| 600 | 10²¹ | −0.028 | −136 | −163 | −159 | −145 | −156 | 1.02×10¹⁸ |
| 900 | 10¹⁷ | −0.800 | −950 | −969 | −969 | −957 | −960 | 8.32×10¹³ |
| 900 | 3×10¹⁷ | −0.715 | −856 | −877 | −875 | −863 | −871 | 2.49×10¹⁴ |
| 900 | 10¹⁸ | −0.621 | −752 | −773 | −771 | −759 | −767 | 8.31×10¹⁴ |
| 900 | 3×10¹⁸ | −0.536 | −657 | −679 | −676 | −664 | −673 | 2.49×10¹⁵ |
| 900 | 10¹⁹ | −0.443 | −553 | −575 | −573 | −561 | −569 | 8.30×10¹⁵ |
| 900 | 3×10¹⁹ | −0.357 | −458 | −480 | −478 | −466 | −474 | 2.48×10¹⁶ |
| 900 | 10²⁰ | −0.263 | −354 | −375 | −373 | −361 | −370 | 8.19×10¹⁶ |
| 900 | 3×10²⁰ | −0.175 | −257 | −279 | −277 | −264 | −273 | 2.38×10¹⁷ |
| 900 | 10²¹ | −0.071 | −144 | −167 | −167 | −153 | −163 | 7.08×10¹⁷ |

With four different tenths of the k-points left out of the fit, the mean S at 300 K and 10¹⁹ electrons per cm³ is −533.5, −533.1, −533.0 and −533.1.

### Limits

The error bar on a Seebeck coefficient from the bands alone is its largest change when a tenth of the k-points is left out of the fit. That covers the sampling alone, and not the functional or the model. Along [0 −1 −1] and (0.96, 0.00, −0.29) the holes' mass is over 3, so their motion that way would be by hopping, and band transport's values along it aren't to be believed. Two of the electrons' bands meet within 0.1 eV of the edge. The series rounds such a crossing, which can move the mass by more than its error bar. Spin–orbit coupling is left out of S1, though heavy elements make up much of a band edge in the run that relaxed the cell, so that side's mass is uncertain. No power factor is given for holes. It would need the static permittivity and the elastic constants of this cell from DFT. No power factor is given for electrons. The electrons' conductivity mass is over 3 electron masses, so they would go only about an atomic spacing between collisions, and band transport doesn't describe them. The electrons are so heavy that they may hop, and the Seebeck coefficient of a band then doesn't apply. The bands are taken as rigid, and as they are at 0 K. Whether the crystal can be doped so far, or survives these temperatures, isn't decided here.
